# Simulated properties of BaEuZnBr6, polymorph S269

The nominal charges in BaEuZnBr6 are Ba +2, Eu +2, Zn +2 and Br -1. A structure search gave the polymorphs and their orderings their names. “The learned potential” is the interatomic potential of that search. Our DFT code, like VASP, is a plane-wave DFT code. r²SCAN+EpsX is a hybrid whose share of exact exchange is set by the crystal's calculated ε∞. These logs supplement a report on the compound, whose other calculations supply the inputs that aren't derived here.

S269, an ordered state, as relaxed in r²SCAN+rVV10 with no U, in fractional coordinates:
P1; a 7.506, b 7.608, c 10.830, α 76.6, β 81.0, γ 89.3
Ba 0.115 0.347 0.768
Ba 0.615 0.848 0.774
Eu 0.501 0.304 0.142
Eu 0.076 0.801 0.145
Zn 0.893 0.322 0.368
Zn 0.266 0.833 0.523
Br 0.771 0.479 0.924
Br 0.892 0.978 0.929
Br 0.465 0.595 0.599
Br 0.345 0.091 0.596
Br 0.200 0.445 0.324
Br 0.824 0.230 0.596
Br 0.831 0.089 0.260
Br 0.963 0.720 0.576
Br 0.371 0.093 0.959
Br 0.719 0.570 0.264
Br 0.343 0.929 0.291
Br 0.276 0.586 0.965
Ba has 8 Br at 3.14–3.46 Å; Eu has 7 Br at 2.93–3.25 Å; Zn has 4 Br at 2.38–2.44 Å.
By those neighbours, the Ba polyhedra share edges with one another and form sheets; the Eu polyhedra share corners and edges with one another and form sheets; no two Zn share an anion. All the bonds between cations and anions together form a three-dimensional network.

A calculation below may use another cell or other axes, or relax the structure again.

## Magnetism of BaEuZnBr6, polymorph S269

These runs look for the magnetic ground state. They fix a Hubbard U, try several fillings of the open shells, and go on to compare spin orders where there are any to compare.

Starting structure, polymorph S269, as r²SCAN+rVV10 relaxed it
atoms  volume (Å³ an atom)
18     33.007

Mean energy of the shell's filled levels (eV), polymorph S269, and the U at which r²SCAN+U meets HSE06: U in + (HSE06 − at U in) / (at U in + 1 − at U in)
element  measured from                       HSE06  at U in  at U in + 1  U (eV)
Eu       the mean of the filled Br p levels  3.114  2.538    2.042        2.84

Mean energy of the shell's filled levels (eV), polymorph S269, and the U at which r²SCAN+U meets HSE06: U in + (HSE06 − at U in) / (at U in + 1 − at U in)
element  measured from                       HSE06  at U in  at U in + 1  U (eV)
Eu       the mean of the filled Br p levels  3.114  3.113    2.618        2.84

U by element, polymorph S269. The U used comes from the state before the last search, as the mean over that element's sites, and the last column is how far it moves when recalculated in that search's lowest state
element  U used (eV)  from              change (eV)
Eu       2.84         matched to HSE06  0.0

Occupation-matrix control in r²SCAN+U, polymorph S269, Eu with 7 electrons: 1 of 1 starts converged (its two orbital bases give 1 distinct high-spin filling), and the lowest 1 are listed
start                                              above lowest (eV an ion)  gap (eV)  moments (μB)
↑ x3 y3 z3 x(y2-z2) y(z2-x2) z(x2-y2) xyz, ↓ none  0.0000                    2.57      Eu +6.91,+6.91

Our DFT code, U-ramping in r²SCAN+U, polymorph S269 (some columns)
ramp step   1: up U = 0.0000 eV  F+E_penalty+E_count = -69690.15252955 eV  (n_scf = 23, accepted)
ramp step   2: up U = 0.2500 eV  F+E_penalty+E_count = -69690.14367437 eV  (n_scf = 9, accepted)
ramp step   3: up U = 0.5000 eV  F+E_penalty+E_count = -69690.13516268 eV  (n_scf = 9, accepted)
ramp step   4: up U = 1.0000 eV  F+E_penalty+E_count = -69690.11905304 eV  (n_scf = 9, accepted)
ramp step   5: up U = 1.5000 eV  F+E_penalty+E_count = -69690.10400576 eV  (n_scf = 9, accepted)
ramp step   6: up U = 2.2500 eV  F+E_penalty+E_count = -69690.08311260 eV  (n_scf = 9, accepted)
ramp step   7: up U = 2.8400 eV  F+E_penalty+E_count = -69690.06788145 eV  (n_scf = 9, accepted)

The routes to the ground state at that U, polymorph S269. Each is named for its start, which the run is free to leave. The fillings tried have the nominal charge's count of electrons, or one within an electron of it. Where none of them beat the state that the search began with, an element's lowest filling is that state's
route                          E (eV)        gap (eV)  moments (μB)
lowest of all                  -69690.06788  2.569     Eu +6.91,+6.91
each element's lowest filling  -69690.06788  2.569     Eu +6.91,+6.91
Our code's search              -69690.06788  2.569     Eu +6.91,+6.91
U-ramping                      -69690.06788  2.569     Eu +6.91,+6.91

The state that goes on, after relaxation of the cell and atoms in r²SCAN+U+D4, polymorph S269
state      atoms  volume (Å³ an atom)  space group  E (eV)        gap (eV)  moments (μB)
filling 1  18     33.559               P1           -69691.65957  2.614     Eu +6.91,+6.91

The primitive cell to which the supercells and wavevectors below refer, and its spins, polymorph S269
a =   7.5489  -0.0128  -0.0296  (Å; length 7.549)
b =   0.0956   7.6507   0.0336  (Å; length 7.651)
c =   1.7121   2.4429  10.4630  (Å; length 10.880)
element  fractional position   moment (μB)
Eu       0.5019 0.3049 0.1409  +6.91
Eu       0.0772 0.8024 0.1437  +6.91

Collinear spin orders in r²SCAN+U, polymorph S269: the lowest 14 of 27, each against parallel spins in its own supercell (rows of the matrix on the primitive cell)
supercell    spins     above parallel (meV a primitive cell)  gap (eV)
100/010/004  uuuuuudd  0.002                                  2.63
100/010/002  uudd      0.003                                  2.65
110/021/002  uuddduud  0.266                                  2.67
101/010/002  uudd      0.338                                  2.67
200/010/001  uudd      0.338                                  2.67
130/040/001  uuuddddu  0.409                                  2.67
111/021/002  uuduuddd  0.410                                  2.67
100/011/002  uddu      0.484                                  2.67
100/012/004  ududdudu  0.484                                  2.67
100/020/001  uddu      0.485                                  2.67
102/012/004  ududdudu  0.524                                  2.67
101/011/002  uddu      0.524                                  2.67
110/020/001  uddu      0.524                                  2.67
102/012/004  uuuudddd  0.567                                  2.67

The order that is called the lowest from here on, polymorph S269
uu in 100/010/001

Heisenberg fit, E = −Σ J s·s′ over pairs of unit spins within 11.43 Å, polymorph S269: 27 orders, rms energy 0.617 meV, rms miss of an order that is left out 0.001 meV
pair   distance (Å)  pairs a cell  J (meV)  error (meV)
Eu–Eu  4.95–4.95     1             0.161    0.000
Eu–Eu  5.02–5.02     1             0.198    0.000
Eu–Eu  5.77–5.77     1             0.087    0.000
Eu–Eu  5.81–5.81     1             0.072    0.000
Eu–Eu  7.55–7.55     2             0.003    0.000
Eu–Eu  7.65–7.65     2             0.003    0.000
Eu–Eu  10.69–10.69   3             0.000    0.000
Eu–Eu  10.81–10.81   2             0.001    0.000
Eu–Eu  10.86–10.86   1             0.001    0.000
Eu–Eu  10.88–10.88   2             0.000    0.000
Eu–Eu  11.37–11.37   1             -0.000   0.000

Our DFT code, HSE06, polymorph S269, the lowest order, run in supercell 100/010/002
Crystal: 36 atoms, lattice volume = 1208.108 Å³
Magnetization: 28.0000 μB (176.0000 up, 148.0000 down)
Absolute magnetization: 28.4055 μB (∫|ρ↑−ρ↓|, with the PAW one-centre terms)
E sigma→0 (E₀):  -139076.687896 eV

Our DFT code, HSE06, polymorph S269, a rival (uudd in 100/010/002), run in supercell 100/010/002
Crystal: 36 atoms, lattice volume = 1208.108 Å³
Magnetization: 0.0000 μB (162.0000 up, 162.0000 down)
Absolute magnetization: 28.4047 μB (∫|ρ↑−ρ↓|, with the PAW one-centre terms)
E sigma→0 (E₀):  -139076.687893 eV

That rival above the lowest order, polymorph S269. It is the closest among the orders that fit one supercell with the lowest, kept their moments before the hybrid and differ from it in the fitted pairs' alignments. The hybrid's difference is rounded to a hundredth of a meV
functional  meV a primitive cell
r²SCAN+U    0.003
HSE06       0.000
other orders that lie below that rival in r²SCAN+U and weren't run in HSE06: 1, the nearest within 0.002 meV of the lowest

Classical Monte Carlo on the fitted couplings, without anisotropy, polymorph S269. The order parameter m is the root of the spins' share in their strongest wavevector, and the other columns are the largest cell's. χ is from the net moment's mean square with nothing subtracted, so in a cell with a net moment it grows with the cell
T (K)  m, 288 spins  m, 1200 spins  m, 3920 spins  C (k_B a spin)  χ (μB/T a spin)  net moment / saturation  wavevector
0.183  0.849         0.902          0.893          1.21            1.83e+05         0.893                    0 0 0
0.242  0.790         0.867          0.856          0.98            1.27e+05         0.856                    0 0 0
0.322  0.691         0.770          0.777          1.01            7.88e+04         0.777                    0 0 0
0.427  0.674         0.757          0.708          1.08            4.93e+04         0.708                    0 0 0
0.567  0.665         0.637          0.567          1.11            2.31e+04         0.556                    0 0 0
0.752  0.585         0.515          0.470          1.18            5.75e+03         0.316                    0 0 0.1
0.999  0.505         0.372          0.309          1.34            1e+03            0.147                    0 0 0.1
1.32   0.326         0.191          0.119          1.20            125              0.058                    0 0 0.1
1.76   0.232         0.132          0.082          0.63            36.6             0.035                    0 0 0.3
2.17   0.206         0.115          0.069          0.41            18               0.028                    0 0 0.3

Peaks in that Monte Carlo, polymorph S269
spins  peak of m's variance (K)  maximum of smoothed C (K)  its height (k_B a spin)
288    0.37                      1.07                       1.73
1200   0.49                      1.07                       1.68
3920   0.6                       0.93                       1.61
peak of m's variance for 8 sets of couplings drawn from the fit's errors, each cooled through half as many temperatures, 288 spins (K): 0.36, 0.36, 0.19, 0.2, 0.34, 0.32, 0.32, 0.33
their standard deviation (K): 0.07
m at the lowest temperature (0.0414 K), from the smallest cell to the largest: 0.965, 0.971, 0.976
the largest cell's strongest wavevector at the 38 temperatures below the peak: 0 0 0 at 38
its highest m there: 0.976

The lowest order after its own relaxation in r²SCAN+U+D4, polymorph S269
state         atoms  volume (Å³ an atom)  space group  E (eV)        gap (eV)  moments (μB)
lowest order  18     33.559               P1           -69691.65957  2.614     Eu +6.91,+6.91



Our DFT code, the lowest of the runs with spin–orbit coupling, polymorph S269. Fully relativistic potentials give this energy a zero of its own
Magnetization: |M| = 13.9517 μB,  M = (+0.6236, +6.5531, +12.3011) μB
E sigma→0 (E₀):  -69581.274678 eV
--- Hubbard shell moments (per corrected site; Tr N in electrons; μ in μ_B) ---
  shell 0 (Eu): Tr N=7.0054  μ_S=(+0.3109, +3.2671, +6.1329)  μ_L=(+0.0002, +0.0037, +0.0069)  μ=(+0.3112, +3.2709, +6.1398)
  shell 1 (Eu): Tr N=7.0055  μ_S=(+0.3109, +3.2668, +6.1323)  μ_L=(+0.0005, +0.0035, +0.0068)  μ=(+0.3114, +3.2703, +6.1391)

Our DFT code, high-frequency dielectric tensor by linear response in HSE06, polymorph S269, and the hybrid's share of exact exchange
  3.190    0.033    0.023
  0.033    3.191   -0.035
  0.023   -0.035    3.236
3 / trace = 3 / 9.617 = 0.312
Our DFT code warned that the k-mesh looks too coarse for this response.

On the structure relaxed in r2SCAN+EpsX+D4, polymorph S269 (18 atoms, P1, 33.352 Å³ an atom). The gaps are between the points of a coarse k-mesh, and so are upper limits
method and order              E (eV)        gap (eV)  net moment (μB)  moments (μB)
r2SCAN+EpsX+D4, lowest order  -69677.35217  5.318     14.0             Eu +6.94,+6.94
HSE06+D4, lowest order        -69542.2623   3.38      14.0             Eu +6.92,+6.92

The lowest order's own cell after that relaxation, and its moments over 0.3 μB, polymorph S269
a =   7.5286  -0.0083  -0.0152  (Å; length 7.529)
b =   0.1000   7.6252   0.0341  (Å; length 7.626)
c =   1.7289   2.4362  10.4647  (Å; length 10.883)
element  fractional position   moment (μB)
Eu       0.5030 0.3032 0.1410  +6.94
Eu       0.0746 0.8014 0.1437  +6.94

### Limits

An order is the lowest only among the collinear ones that were tried, and on the one state of the open shells that they started from. Any temperature is for classical spins with fitted couplings. For an open f shell that isn't half filled, those leave out the shell's large anisotropy, and the temperature is no prediction.

## Charges and bonding of BaEuZnBr6 in polymorph S269

It is one ordered structure, in space group P1.

Bader's analysis divides space at the surfaces across which the electron density has no gradient, so that each nucleus has a basin. The basins were found in the density of all electrons, rebuilt from the projector-augmented waves, with the weights of Yu and Trinkle in critic2. The smooth valence density was then added up in them, since a grid can't resolve the cusps at the nuclei.

The cell has 18 atoms, and these vectors in Å, which fix the axes x, y and z and all fractional coordinates: a₁ = (7.5062, -0.0076, -0.0176); a₂ = (0.1005, 7.6074, 0.0367); a₃ = (1.7206, 2.4345, 10.4120). The density is that of r²SCAN+rVV10 in VASP at 600 eV, on a 3×3×3 mesh of k-points, and is tabulated on a grid of 128×128×192 points. A Hubbard U − J of 5.3 eV on the f shell of Eu is added, as calculated in VASP for this composition, chosen within the range tried to match HSE06's gap, and the structure is kept as it was relaxed, without a U and with the relaxation's own spins. The spins are in the lowest collinear order that was found for a cell of 18 atoms, with all parallel.

```
       N       E                     dE             d eps       ncg     rms          rms(c)
DAV:   1     0.201479329659E+04    0.20148E+04   -0.66389E+04  6525   0.192E+03
DAV:   2     0.284946062402E+03   -0.17298E+04   -0.16099E+04  7215   0.532E+02
DAV:   3    -0.277293607861E+03   -0.56224E+03   -0.53073E+03  9726   0.300E+02
DAV:   4    -0.353952650525E+03   -0.76659E+02   -0.75410E+02 10524   0.147E+02
DAV:   5    -0.359770325193E+03   -0.58177E+01   -0.57500E+01 11010   0.470E+01
DAV:   6    -0.360338144929E+03   -0.56782E+00   -0.56400E+00 11424   0.139E+01    0.520E+01
DAV:   7    -0.338835800596E+03    0.21502E+02   -0.12275E+01 10434   0.542E+01    0.321E+01
DAV:   8    -0.340029144240E+03   -0.11933E+01   -0.52388E+00 11307   0.161E+01    0.261E+01
DAV:   9    -0.339950454069E+03    0.78690E-01   -0.13277E+00 11118   0.531E+00    0.252E+01
DAV:  10    -0.340026962742E+03   -0.76509E-01   -0.51442E-01 11307   0.391E+00    0.159E+01
DAV:  11    -0.340067489273E+03   -0.40527E-01   -0.78184E-01 10245   0.613E+00    0.168E+01
DAV:  12    -0.340157749894E+03   -0.90261E-01   -0.43092E-01 10974   0.342E+00    0.546E+00
DAV:  13    -0.340132942680E+03    0.24807E-01   -0.27551E-01 10488   0.282E+00    0.233E+00
DAV:  14    -0.340139350689E+03   -0.64080E-02   -0.77540E-02 12342   0.105E+00    0.645E-01
DAV:  15    -0.340142922855E+03   -0.35722E-02   -0.40793E-02 12099   0.663E-01    0.287E-01
DAV:  16    -0.340145314099E+03   -0.23912E-02   -0.24682E-02 12369   0.372E-01    0.339E-01
DAV:  17    -0.340146855986E+03   -0.15419E-02   -0.15639E-02 12360   0.304E-01    0.296E-01
DAV:  18    -0.340147714120E+03   -0.85813E-03   -0.98181E-03 12171   0.218E-01    0.293E-01
DAV:  19    -0.340148279957E+03   -0.56584E-03   -0.63068E-03 12414   0.189E-01    0.921E-02
DAV:  20    -0.340148675437E+03   -0.39548E-03   -0.41663E-03 12324   0.119E-01    0.997E-02
DAV:  21    -0.340148940836E+03   -0.26540E-03   -0.26955E-03 12054   0.104E-01    0.843E-02
DAV:  22    -0.340149104758E+03   -0.16392E-03   -0.16846E-03 11019   0.679E-02    0.757E-02
DAV:  23    -0.340149214510E+03   -0.10975E-03   -0.11084E-03  8841   0.601E-02    0.756E-02
DAV:  24    -0.340149288255E+03   -0.73745E-04   -0.70643E-04  7446   0.438E-02    0.821E-02
DAV:  25    -0.340149326098E+03   -0.37843E-04   -0.43432E-04  6645   0.453E-02    0.481E-02
DAV:  26    -0.340149356390E+03   -0.30292E-04   -0.27064E-04  6285   0.325E-02    0.262E-02
DAV:  27    -0.340149374223E+03   -0.17833E-04   -0.17686E-04  5556   0.316E-02    0.245E-02
DAV:  28    -0.340149384544E+03   -0.10321E-04   -0.11946E-04  5277   0.246E-02    0.224E-02
DAV:  29    -0.340149390999E+03   -0.64551E-05   -0.81493E-05  5106   0.246E-02    0.207E-02
DAV:  30    -0.340149394833E+03   -0.38344E-05   -0.51771E-05  4962   0.194E-02
   1 F= -.34014939E+03 E0= -.34014939E+03  d E =-.489472E-34  mag=    14.0000
```

This is critic2's table, with the atoms in order of atomic number. Volumes are in bohr³, each of 0.14818 Å³. The last column has the valence electrons in each basin, and the columns cp, ncp and mult, which label the sites, aren't used. Nor are Pop and Lap, the sums of the whole density and its Laplacian, which the cusps spoil.

```
* Integrated atomic properties
# Integrable properties 1 to 4
# Id   cp   ncp   Name  Z   mult     Volume            Pop             Lap          electrons
  1    1    1      Zn   30  --   9.47496275E+01  2.84920379E+01  3.64445827E-01  1.09820933E+01
  2    2    2      Zn   30  --   9.24064883E+01  2.87449876E+01 -2.08803019E-01  1.09963588E+01
  3    3    3      Br   35  --   2.64583050E+02  3.44415593E+01 -1.41978903E+00  7.76113151E+00
  4    4    4      Br   35  --   2.71098184E+02  3.47472853E+01 -4.07635323E-01  7.76515648E+00
  5    5    5      Br   35  --   2.59219700E+02  3.48409760E+01 -3.87972849E-01  7.63600170E+00
  6    6    6      Br   35  --   2.62378066E+02  3.45226826E+01 -1.40410096E-01  7.65129949E+00
  7    7    7      Br   35  --   2.48879373E+02  3.58837745E+01  3.97511907E-02  7.65580288E+00
  8    8    8      Br   35  --   2.55073362E+02  3.41889369E+01 -5.95980833E-01  7.63770553E+00
  9    9    9      Br   35  --   2.76300520E+02  3.43966239E+01 -7.72979091E-01  7.65548945E+00
  10   10   10     Br   35  --   2.63879104E+02  3.52371393E+01  6.56435107E-01  7.63799629E+00
  11   11   11     Br   35  --   2.68239394E+02  3.50795526E+01  1.32938659E+00  7.77614079E+00
  12   12   12     Br   35  --   2.67939356E+02  4.12272606E+01  1.58097724E+00  7.64578994E+00
  13   13   13     Br   35  --   2.47070457E+02  4.93984653E+01 -4.20749822E-01  7.65363462E+00
  14   14   14     Br   35  --   2.73947797E+02  3.48972556E+01 -1.93801034E-02  7.77988284E+00
  15   15   15     Ba   56  --   1.84203356E+02  5.25694970E+01 -6.91901302E-02  8.42459431E+00
  16   16   16     Ba   56  --   1.83928660E+02  5.25165808E+01  6.19060310E-02  8.42870314E+00
  17   17   17     Eu   63  --   1.49171838E+02  6.15266146E+01  2.62585426E-01  1.54530486E+01
  18   18   18     Eu   63  --   1.46258169E+02  5.94475499E+01  1.47402885E-01  1.54591712E+01
------------------------------------------------------------------------------------------------
  Sum                            4.00932650E+03  7.22158780E+02 -9.89974769E-12  1.62000001E+02
```

critic2 took 8.1 s, reading the grids included, with 16 threads (AMD EPYC).

The basins hold 162.000 of the cell's 162 valence electrons, and fill 594.12 of its 594.12 Å³. An atom's charge is the valence count that the calculation gives it, less the electrons N in its basin. Its radius is that of a sphere of the basin's volume.

The moments are sums of VASP's spin density in soft-edged spheres round the atoms, as large as can be without overlapping (radii Eu 1.33 Å). They miss the spin between the spheres, so they can lie below VASP's projected moments.

| Site | Atoms | Fractional position | Valence | N | Charge (e) | Volume (Å³) | Radius (Å) | Moment in a sphere (μB) |
| --- | --- | --- | --- | --- | --- | --- | --- | --- |
| Ba1 | 1 | 0.115 0.347 0.768 | 10 | 8.425 | +1.575 | 27.30 | 1.87 | 0.00 |
| Ba2 | 1 | 0.615 0.848 0.774 | 10 | 8.429 | +1.571 | 27.26 | 1.87 | 0.00 |
| Eu1 | 1 | 0.501 0.304 0.142 | 17 | 15.453 | +1.547 | 22.11 | 1.74 | +6.94 |
| Eu2 | 1 | 0.076 0.801 0.145 | 17 | 15.459 | +1.541 | 21.67 | 1.73 | +6.94 |
| Zn1 | 1 | 0.893 0.322 0.368 | 12 | 10.982 | +1.018 | 14.04 | 1.50 | 0.00 |
| Zn2 | 1 | 0.266 0.833 0.523 | 12 | 10.996 | +1.004 | 13.69 | 1.48 | 0.00 |
| Br1 | 1 | 0.771 0.479 0.924 | 7 | 7.761 | -0.761 | 39.21 | 2.11 | -0.01 |
| Br2 | 1 | 0.892 0.978 0.929 | 7 | 7.765 | -0.765 | 40.17 | 2.12 | -0.01 |
| Br3 | 1 | 0.465 0.595 0.599 | 7 | 7.636 | -0.636 | 38.41 | 2.09 | 0.00 |
| Br4 | 1 | 0.345 0.091 0.596 | 7 | 7.651 | -0.651 | 38.88 | 2.10 | 0.00 |
| Br5 | 1 | 0.200 0.445 0.324 | 7 | 7.656 | -0.656 | 36.88 | 2.06 | -0.01 |
| Br6 | 1 | 0.824 0.230 0.597 | 7 | 7.638 | -0.638 | 37.80 | 2.08 | 0.00 |
| Br7 | 1 | 0.831 0.089 0.260 | 7 | 7.655 | -0.655 | 40.94 | 2.14 | -0.01 |
| Br8 | 1 | 0.963 0.720 0.576 | 7 | 7.638 | -0.638 | 39.10 | 2.11 | 0.00 |
| Br9 | 1 | 0.371 0.093 0.959 | 7 | 7.776 | -0.776 | 39.75 | 2.12 | -0.01 |
| Br10 | 1 | 0.719 0.570 0.264 | 7 | 7.646 | -0.646 | 39.70 | 2.12 | -0.01 |
| Br11 | 1 | 0.343 0.929 0.291 | 7 | 7.654 | -0.654 | 36.61 | 2.06 | -0.02 |
| Br12 | 1 | 0.276 0.586 0.965 | 7 | 7.780 | -0.780 | 40.59 | 2.13 | -0.01 |

For an error bar the charges were found again in r²SCAN+U with lighter settings: 500 eV, a 2×2×1 mesh, a grid of 108×108×150 points and no rVV10.

```
* Integrated atomic properties
# Integrable properties 1 to 4
# Id   cp   ncp   Name  Z   mult     Volume            Pop             Lap          electrons
  1    1    1      Zn   30  --   9.44892631E+01  2.80519674E+01  2.36620556E-01  1.09790278E+01
  2    2    2      Zn   30  --   9.24513279E+01  2.81400190E+01  3.65714375E-01  1.09943476E+01
  3    3    3      Br   35  --   2.64416117E+02  3.42505208E+01  1.77298534E-01  7.76233667E+00
  4    4    4      Br   35  --   2.70973094E+02  3.42376015E+01  2.64134180E-01  7.76717905E+00
  5    5    5      Br   35  --   2.59180039E+02  3.71088203E+01  3.47174542E-01  7.63714868E+00
  6    6    6      Br   35  --   2.62326085E+02  3.43035854E+01  3.12157206E+00  7.65297384E+00
  7    7    7      Br   35  --   2.48832529E+02  3.41434882E+01 -2.17691657E-01  7.65556522E+00
  8    8    8      Br   35  --   2.55062099E+02  3.44862395E+01 -4.82507165E-01  7.63943157E+00
  9    9    9      Br   35  --   2.76388509E+02  3.47353857E+01  7.87515722E-01  7.65630813E+00
  10   10   10     Br   35  --   2.63865588E+02  3.43477979E+01 -3.09159824E-01  7.63816214E+00
  11   11   11     Br   35  --   2.68110732E+02  4.73812205E+01 -8.43578608E+00  7.77824325E+00
  12   12   12     Br   35  --   2.68012287E+02  3.40543844E+01 -6.14884116E-01  7.64586151E+00
  13   13   13     Br   35  --   2.46885745E+02  3.47906070E+01  1.15603722E-01  7.65510475E+00
  14   14   14     Br   35  --   2.73783537E+02  3.50572064E+01  4.59769203E+00  7.78038205E+00
  15   15   15     Ba   56  --   1.84392890E+02  5.15002326E+01  8.34547228E-02  8.42139208E+00
  16   16   16     Ba   56  --   1.84154202E+02  5.23055288E+01  1.39159853E-02  8.42503666E+00
  17   17   17     Eu   63  --   1.49444690E+02  6.11191522E+01  2.23396640E-01  1.54526373E+01
  18   18   18     Eu   63  --   1.46557768E+02  5.89887418E+01 -2.74064226E-01  1.54588614E+01
------------------------------------------------------------------------------------------------
  Sum                            4.00932650E+03  7.09002499E+02 -1.41531786E-11  1.62000000E+02
```

critic2 took 4.5 s, reading the grids included, with 16 threads (AMD EPYC).

Then they were found with those settings in the hybrid HSE06, with no U.

```
       N       E                     dE             d eps       ncg     rms          rms(c)
DAV:   1    -0.115727128619E+03   -0.11573E+03   -0.44437E+00  2820   0.215E+01    0.542E+00
DAV:   2    -0.115775530417E+03   -0.48402E-01   -0.36629E-01  3300   0.309E+00    0.412E+00
DAV:   3    -0.115774855071E+03    0.67535E-03   -0.32565E-02  3315   0.134E+00    0.295E+00
DAV:   4    -0.115774324914E+03    0.53016E-03   -0.91073E-03  3255   0.651E-01    0.212E+00
DAV:   5    -0.115774137225E+03    0.18769E-03   -0.30315E-03  2355   0.259E-01    0.160E+00
DAV:   6    -0.115774059650E+03    0.77576E-04   -0.13614E-03  2115   0.143E-01    0.121E+00
DAV:   7    -0.115774042868E+03    0.16782E-04   -0.61942E-04  1620   0.146E-01    0.930E-01
DAV:   8    -0.115774049159E+03   -0.62915E-05   -0.33957E-04  1470   0.122E-01    0.700E-01
DAV:   9    -0.115774071691E+03   -0.22532E-04   -0.25229E-04  1380   0.121E-01    0.527E-01
DAV:  10    -0.115774095977E+03   -0.24286E-04   -0.17929E-04  1440   0.110E-01    0.393E-01
DAV:  11    -0.115774120354E+03   -0.24377E-04   -0.14225E-04  1320   0.102E-01    0.292E-01
DAV:  12    -0.115774141726E+03   -0.21372E-04   -0.11309E-04  1320   0.912E-02    0.217E-01
DAV:  13    -0.115774159388E+03   -0.17661E-04   -0.87057E-05  1320   0.831E-02    0.161E-01
DAV:  14    -0.115774173681E+03   -0.14293E-04   -0.68851E-05  1320   0.718E-02
   1 F= -.11577417E+03 E0= -.11577417E+03  d E =-.143984E-35  mag=    14.0000
```

```
* Integrated atomic properties
# Integrable properties 1 to 4
# Id   cp   ncp   Name  Z   mult     Volume            Pop             Lap          electrons
  1    1    1      Zn   30  --   9.33808231E+01  2.80400513E+01  2.15915524E-01  1.09674354E+01
  2    2    2      Zn   30  --   9.14425826E+01  2.81288569E+01  3.47748936E-01  1.09834876E+01
  3    3    3      Br   35  --   2.64423069E+02  3.42528838E+01  1.68023428E-01  7.76431398E+00
  4    4    4      Br   35  --   2.71046293E+02  3.42403508E+01  1.57905017E-01  7.76957388E+00
  5    5    5      Br   35  --   2.59532761E+02  3.71123563E+01  3.65163970E-01  7.64058573E+00
  6    6    6      Br   35  --   2.62797277E+02  3.43072334E+01  3.16591122E+00  7.65662620E+00
  7    7    7      Br   35  --   2.48904354E+02  3.41476262E+01 -3.20021967E-01  7.65971057E+00
  8    8    8      Br   35  --   2.55456031E+02  3.44907958E+01 -4.75667095E-01  7.64383403E+00
  9    9    9      Br   35  --   2.76699890E+02  3.47400728E+01  7.95480821E-01  7.66105749E+00
  10   10   10     Br   35  --   2.64401192E+02  3.43526646E+01 -2.47129862E-01  7.64298776E+00
  11   11   11     Br   35  --   2.68096034E+02  4.73837562E+01 -8.23188713E+00  7.78057907E+00
  12   12   12     Br   35  --   2.68144429E+02  3.40586646E+01 -6.10168865E-01  7.65012875E+00
  13   13   13     Br   35  --   2.46834704E+02  3.47940357E+01  2.67902694E-02  7.65850460E+00
  14   14   14     Br   35  --   2.73881066E+02  3.50600169E+01  4.58623948E+00  7.78306018E+00
  15   15   15     Ba   56  --   1.83727424E+02  5.14957938E+01  7.92994990E-02  8.41697914E+00
  16   16   16     Ba   56  --   1.83470940E+02  5.23011855E+01  1.54009759E-02  8.42073043E+00
  17   17   17     Eu   63  --   1.50015300E+02  6.11133475E+01  2.29348430E-01  1.54471759E+01
  18   18   18     Eu   63  --   1.47072333E+02  5.89828552E+01 -2.68352654E-01  1.54532290E+01
------------------------------------------------------------------------------------------------
  Sum                            4.00932650E+03  7.09002548E+02 -6.04238881E-13  1.62000000E+02
```

The error bar is the root of the sum of the squares of the two changes in each element's mean. It covers the settings and the choice between these two functionals, and not the choice of how to divide space.

| Element | First run (e) | Lighter settings (e) | HSE06 (e) | ± |
| --- | --- | --- | --- | --- |
| Ba | +1.573 | +1.577 | +1.581 | 0.006 |
| Eu | +1.544 | +1.544 | +1.550 | 0.006 |
| Zn | +1.011 | +1.013 | +1.025 | 0.011 |
| Br | -0.688 | -0.689 | -0.693 | 0.004 |

Hirshfeld's rule divides space otherwise. It shares the density at each point among the atoms in proportion to their free, neutral densities, and usually gives smaller charges. Here it was applied to the smooth valence density of the first run.

```
* Integrated atomic properties
# Integrable properties 1 to 4
# Id   cp   ncp   Name  Z   mult     Volume            Pop             Lap          electrons
  1    1    1      Zn   30  --   1.48208425E+02  2.91895629E+01  5.30644454E-01  1.16647448E+01
  2    2    2      Zn   30  --   1.43313758E+02  2.94371013E+01  4.57501495E-01  1.16729532E+01
  3    3    3      Br   35  --   1.97386659E+02  3.38514146E+01 -1.29653348E+00  7.18773207E+00
  4    4    4      Br   35  --   1.99495942E+02  3.41538840E+01 -1.29895785E+00  7.18782366E+00
  5    5    5      Br   35  --   2.07116081E+02  3.43310101E+01 -9.09800862E-01  7.13859854E+00
  6    6    6      Br   35  --   2.03297741E+02  3.39998089E+01 -9.53370011E-01  7.14160721E+00
  7    7    7      Br   35  --   1.95769284E+02  3.53446239E+01 -9.48447658E-01  7.12975267E+00
  8    8    8      Br   35  --   2.01738869E+02  3.36842777E+01 -9.16439666E-01  7.14545381E+00
  9    9    9      Br   35  --   2.10409730E+02  3.38651922E+01 -9.27921750E-01  7.13614148E+00
  10   10   10     Br   35  --   2.06561486E+02  3.47253266E+01 -9.10391757E-01  7.13826856E+00
  11   11   11     Br   35  --   1.92851485E+02  3.44366376E+01 -1.40176237E+00  7.14962172E+00
  12   12   12     Br   35  --   2.09488969E+02  4.07029073E+01 -9.20257708E-01  7.13333246E+00
  13   13   13     Br   35  --   1.94682130E+02  4.88671981E+01 -9.80660149E-01  7.13662389E+00
  14   14   14     Br   35  --   1.94998320E+02  3.42492214E+01 -1.40070722E+00  7.14839517E+00
  15   15   15     Ba   56  --   3.49663276E+02  5.39190043E+01  3.20244027E+00  9.73933237E+00
  16   16   16     Ba   56  --   3.55973632E+02  5.38612022E+01  3.18551440E+00  9.73850256E+00
  17   17   17     Eu   63  --   3.02270877E+02  6.28032153E+01  2.73209096E+00  1.66963548E+01
  18   18   18     Eu   63  --   2.96099837E+02  6.07371911E+01  2.75705891E+00  1.67147619E+01
------------------------------------------------------------------------------------------------
  Sum                            4.00932650E+03  7.22158780E+02  1.25214061E-10  1.62000001E+02
```

critic2 took 13.7 s, reading the grids included, with 16 threads (AMD EPYC).

| Element | Valence | Mean N | Hirshfeld charge (e) | Bader charge (e) |
| --- | --- | --- | --- | --- |
| Ba | 10 | 9.739 | +0.261 | +1.573 |
| Eu | 17 | 16.706 | +0.294 | +1.544 |
| Zn | 12 | 11.669 | +0.331 | +1.011 |
| Br | 7 | 7.148 | -0.148 | -0.688 |

The nominal charges are oxidation states that were assumed with the composition, and not calculated, so they need not be this structure's. Against them the mean Bader charges are Ba +1.57 for +2 (79%), Eu +1.54 for +2 (77%), Zn +1.01 for +2 (51%) and Br -0.69 for -1 (69%).

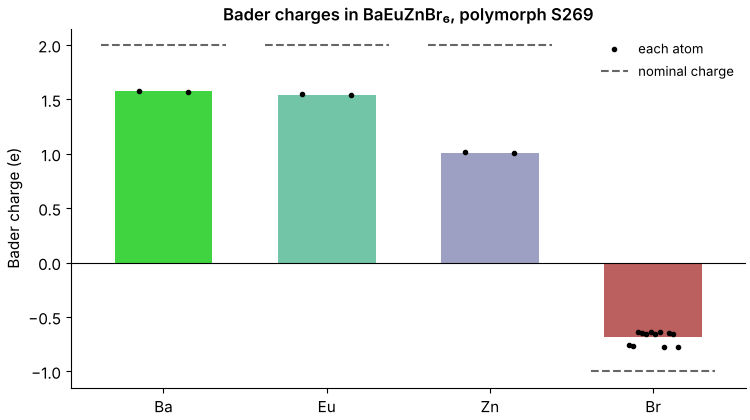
The Bader charge of each atom (dots) and each element's mean (bars), with the assumed nominal charges (dashed).

Neighbours are pairs with no third atom in the sphere that they span, and within 1.2 times either atom's nearest distance, with each distance scaled by the two covalent radii. A contact with under a fifth of the density of the densest one between the same elements is left out, as is one whose line dips twice. Along each pair's straight line the density of all electrons was interpolated, and its least value found. That lies close to the bond critical point of an unbent bond. It is low where closed shells touch, and higher where electrons are shared. Its place divides the distance into two radii.

| Pair | Distance (Å) | In the cell | Least density (e/Å³) | First radius (Å) | Second radius (Å) |
| --- | --- | --- | --- | --- | --- |
| Zn2–Br8 | 2.375 | 1 | 0.473 | 1.04 | 1.33 |
| Zn1–Br6 | 2.390 | 1 | 0.458 | 1.05 | 1.34 |
| Zn2–Br4 | 2.395 | 1 | 0.451 | 1.05 | 1.34 |
| Zn2–Br3 | 2.415 | 1 | 0.439 | 1.06 | 1.35 |
| Zn1–Br7 | 2.417 | 1 | 0.433 | 1.06 | 1.35 |
| Zn2–Br11 | 2.421 | 1 | 0.427 | 1.07 | 1.36 |
| Zn1–Br10 | 2.437 | 1 | 0.419 | 1.07 | 1.36 |
| Zn1–Br5 | 2.438 | 1 | 0.414 | 1.07 | 1.37 |
| Eu1–Br1 | 2.931 | 1 | 0.221 | 1.41 | 1.52 |
| Eu2–Br2 | 2.950 | 1 | 0.213 | 1.42 | 1.53 |
| Eu2–Br11 | 3.038 | 1 | 0.176 | 1.46 | 1.58 |
| Eu2–Br12 | 3.040 | 1 | 0.178 | 1.46 | 1.58 |
| Eu1–Br11 | 3.079 | 1 | 0.160 | 1.48 | 1.60 |
| Eu1–Br9 | 3.100 | 1 | 0.158 | 1.49 | 1.61 |
| Eu1–Br5 | 3.101 | 1 | 0.154 | 1.49 | 1.61 |
| Eu2–Br10 | 3.148 | 1 | 0.143 | 1.51 | 1.64 |
| Eu2–Br5 | 3.167 | 1 | 0.139 | 1.49 | 1.68 |
| Eu1–Br12 | 3.186 | 1 | 0.133 | 1.50 | 1.69 |
| Eu2–Br7 | 3.191 | 1 | 0.125 | 1.53 | 1.66 |
| Eu1–Br7 | 3.218 | 1 | 0.124 | 1.51 | 1.71 |
| Eu2–Br9 | 3.246 | 1 | 0.117 | 1.53 | 1.72 |
| Eu1–Br10 | 3.247 | 1 | 0.117 | 1.53 | 1.72 |
| Ba1–Br1 | 3.145 | 1 | 0.171 | 1.54 | 1.60 |
| Ba2–Br2 | 3.172 | 1 | 0.162 | 1.55 | 1.62 |
| Ba2–Br1 | 3.210 | 1 | 0.152 | 1.57 | 1.64 |
| Ba1–Br2 | 3.264 | 1 | 0.137 | 1.60 | 1.66 |
| Ba2–Br4 | 3.272 | 1 | 0.137 | 1.60 | 1.67 |
| Ba1–Br4 | 3.287 | 1 | 0.126 | 1.61 | 1.68 |
| Ba1–Br3 | 3.288 | 1 | 0.133 | 1.61 | 1.68 |
| Ba1–Br9 | 3.311 | 1 | 0.125 | 1.62 | 1.69 |
| Ba2–Br3 | 3.313 | 1 | 0.126 | 1.62 | 1.69 |
| Ba2–Br6 | 3.337 | 1 | 0.115 | 1.64 | 1.70 |
| Ba1–Br6 | 3.340 | 1 | 0.116 | 1.64 | 1.70 |
| Ba2–Br12 | 3.362 | 1 | 0.112 | 1.65 | 1.71 |
| Ba2–Br9 | 3.369 | 1 | 0.109 | 1.65 | 1.72 |
| Ba2–Br8 | 3.393 | 1 | 0.102 | 1.66 | 1.73 |
| Ba1–Br8 | 3.405 | 1 | 0.105 | 1.67 | 1.74 |
| Ba1–Br12 | 3.458 | 1 | 0.091 | 1.69 | 1.76 |

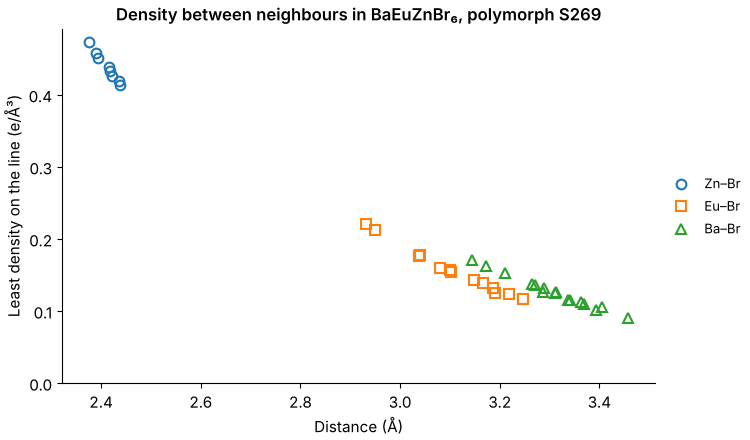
The least electron density on the straight line between each pair of neighbours, against their distance.

This is the density in e/Å³ along the densest contact of each pair of elements, against the share of the way from the first atom to the second.

| Share | Zn–Br, 2.38 Å | Eu–Br, 2.93 Å | Ba–Br, 3.14 Å |
| --- | --- | --- | --- |
| 0.15 | 27.5 | 18.5 | 13.8 |
| 0.20 | 9.77 | 5.64 | 3.66 |
| 0.25 | 3.46 | 2.74 | 1.78 |
| 0.30 | 1.4 | 1.37 | 1.02 |
| 0.35 | 0.726 | 0.676 | 0.559 |
| 0.40 | 0.511 | 0.356 | 0.309 |
| 0.45 | 0.473 | 0.237 | 0.196 |
| 0.50 | 0.526 | 0.227 | 0.171 |
| 0.55 | 0.65 | 0.289 | 0.209 |
| 0.60 | 0.844 | 0.417 | 0.308 |
| 0.65 | 1.11 | 0.634 | 0.487 |
| 0.70 | 1.52 | 0.961 | 0.783 |
| 0.75 | 2.48 | 1.45 | 1.23 |
| 0.80 | 6.57 | 2.65 | 2.11 |
| 0.85 | 26.2 | 9.72 | 6.84 |

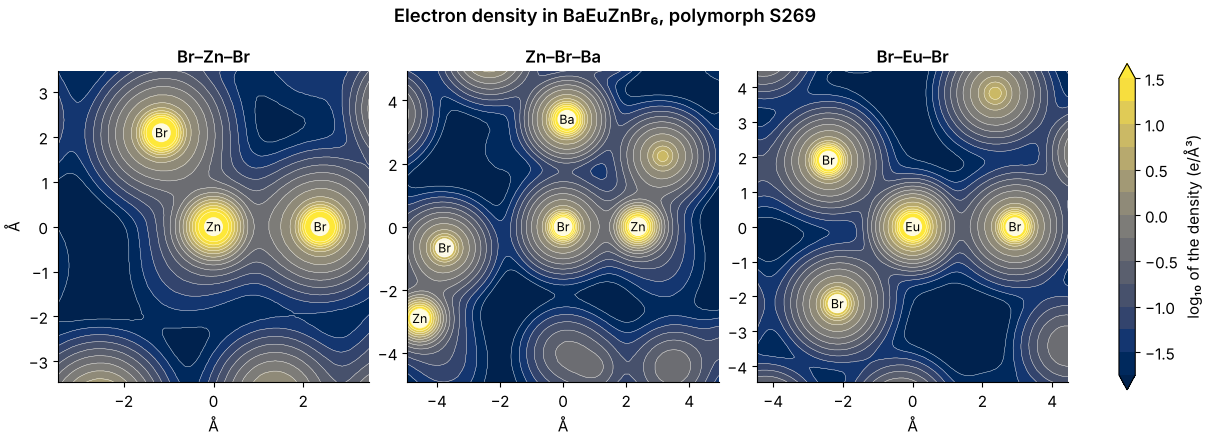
The density of all electrons in planes through Br–Zn–Br, Zn–Br–Ba and Br–Eu–Br, with contours a quarter of a decade apart. Atoms within 0.35 Å of a plane are labelled.

The electron localisation function, ELF, is near 1 where electrons pair, 0.5 in a uniform gas, and near 0 between closed shells. It was found from the smooth valence orbitals, as the mean of the two spins', on a grid of 48×48×70 points, so it is only qualitative near a nucleus, and means nothing inside the cores. These are its values along the same lines.

| Share | Zn–Br | Eu–Br | Ba–Br |
| --- | --- | --- | --- |
| 0.25 | 0.09 | 0.77 | 0.90 |
| 0.30 | 0.16 | 0.70 | 0.88 |
| 0.35 | 0.18 | 0.52 | 0.76 |
| 0.40 | 0.20 | 0.23 | 0.42 |
| 0.45 | 0.32 | 0.11 | 0.15 |
| 0.50 | 0.57 | 0.17 | 0.13 |
| 0.55 | 0.77 | 0.48 | 0.34 |
| 0.60 | 0.83 | 0.76 | 0.68 |
| 0.65 | 0.85 | 0.85 | 0.83 |
| 0.70 | 0.84 | 0.88 | 0.88 |
| 0.75 | 0.79 | 0.88 | 0.88 |

| Pair | Mean ELF where the density is least |
| --- | --- |
| Zn–Br | 0.27 |
| Eu–Br | 0.09 |
| Ba–Br | 0.09 |

Its maxima above 0.6 that lie over 0.45 Å from every nucleus mark bonding pairs, lone pairs, or the closed outer shell of an anion or a cation. One this close to a heavy atom can lie inside its core. In a void with almost no density the function is unreliable. Those over 0.5 Å beyond the nearest atom's covalent radius aren't listed. This is the highest beside each site.

| Nearest site | ELF | Fractional position | Distance (Å) | Next nearest | Its distance (Å) |
| --- | --- | --- | --- | --- | --- |
| Br10 | 0.91 | 0.667 0.625 0.314 | 0.81 | Zn1 | 2.85 |
| Ba2 | 0.91 | 0.604 0.958 0.771 | 0.84 | Br6 | 2.80 |
| Ba1 | 0.91 | 0.104 0.458 0.757 | 0.83 | Br8 | 2.77 |
| Br5 | 0.91 | 0.229 0.438 0.400 | 0.88 | Zn1 | 2.79 |
| Br3 | 0.91 | 0.542 0.562 0.543 | 0.85 | Zn2 | 2.90 |
| Br8 | 0.91 | 0.938 0.688 0.514 | 0.82 | Zn2 | 2.74 |
| Br4 | 0.91 | 0.396 0.167 0.529 | 0.86 | Zn2 | 2.75 |
| Br11 | 0.91 | 0.438 0.875 0.271 | 0.84 | Zn2 | 2.77 |
| Br7 | 0.91 | 0.792 0.000 0.314 | 0.81 | Zn1 | 2.78 |
| Br6 | 0.91 | 0.729 0.292 0.614 | 0.87 | Zn1 | 2.72 |
| Br9 | 0.89 | 0.438 0.146 0.000 | 0.88 | Eu1 | 2.27 |
| Br12 | 0.89 | 0.229 0.542 0.914 | 0.83 | Ba1 | 2.64 |
| Br2 | 0.89 | 0.812 0.042 0.957 | 0.83 | Ba2 | 3.26 |
| Br1 | 0.89 | 0.833 0.542 0.957 | 0.85 | Eu1 | 3.22 |
| Eu1 | 0.80 | 0.562 0.271 0.100 | 0.69 | Br1 | 2.51 |
| Eu2 | 0.80 | 0.021 0.771 0.114 | 0.65 | Br2 | 2.56 |

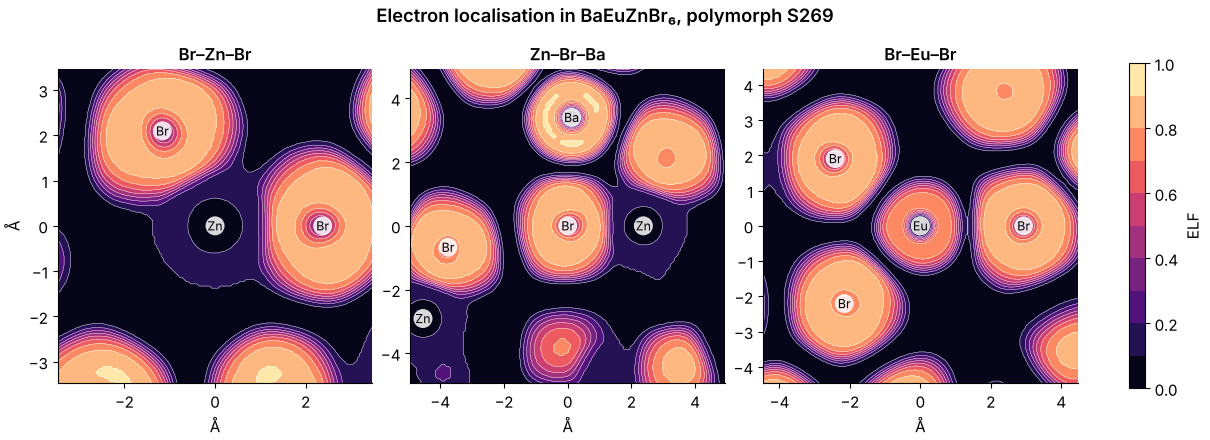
The electron localisation function of the valence electrons in planes through Br–Zn–Br, Zn–Br–Ba and Br–Eu–Br. Atoms within 0.35 Å of a plane are labelled, and values inside their cores mean nothing. Any specks or ragged edges where the density is low are numerical noise.

VASP averages an electron's electrostatic energy in the smooth density over a small sphere round each nucleus. Between atoms of one element, a lower energy tends to bind the core electrons more tightly. It isn't a core level, which also feels exchange and correlation, and the true shape of the atom's own shells inside its sphere. So calculated core levels can split by more or less. These are VASP's values in eV, with the atoms in order of atomic number.

```
 average (electrostatic) potential at core
       1 -72.1782       2 -72.1139       3 -67.8235       4 -67.7983       5 -68.3145
       6 -68.3780       7 -68.5465       8 -68.2562       9 -68.4509      10 -68.3273
      11 -68.1187      12 -68.4092      13 -68.5250      14 -68.1432      15 -90.7798
      16 -90.7439      17 -92.8707      18 -92.7955
```

| Site | Energy at the core (eV) | Below the element's mean (eV) | Madelung potential of the Bader charges (V) | Of the nominal charges (V) |
| --- | --- | --- | --- | --- |
| Ba1 | -90.780 | +0.02 | -10.60 | -13.95 |
| Ba2 | -90.744 | -0.02 | -10.61 | -14.03 |
| Eu1 | -92.871 | +0.04 | -10.85 | -14.37 |
| Eu2 | -92.796 | -0.04 | -10.78 | -14.25 |
| Zn1 | -72.178 | +0.03 | -9.23 | -16.10 |
| Zn2 | -72.114 | -0.03 | -9.07 | -16.08 |
| Br1 | -67.823 | -0.43 | +6.21 | +7.57 |
| Br2 | -67.798 | -0.46 | +6.08 | +7.36 |
| Br3 | -68.314 | +0.06 | +4.86 | +8.12 |
| Br4 | -68.378 | +0.12 | +5.51 | +9.07 |
| Br5 | -68.546 | +0.29 | +5.78 | +9.53 |
| Br6 | -68.256 | 0.00 | +4.87 | +8.19 |
| Br7 | -68.451 | +0.19 | +5.55 | +9.12 |
| Br8 | -68.327 | +0.07 | +5.21 | +8.87 |
| Br9 | -68.119 | -0.14 | +6.48 | +7.79 |
| Br10 | -68.409 | +0.15 | +5.06 | +8.36 |
| Br11 | -68.525 | +0.27 | +5.62 | +9.20 |
| Br12 | -68.143 | -0.11 | +6.89 | +8.51 |

The Madelung potentials are Ewald sums over point charges at the other nuclei. A higher one binds electrons more tightly, but it leaves out the atom's own charge and the shapes of its neighbours, so it need not follow small shifts. Their energy, E = ½ Σ qV, is -3.68 eV per atom with the Bader charges and -7.76 with the nominal ones.

## Powder patterns and thermal motion of polymorph S269

DFT here is VASP in r²SCAN+rVV10.

The phonons here are calculated in the learned interatomic potential that was used for the structure search.

A powder pattern is how a laboratory would recognise the phase. The lines' places follow from the cell by Bragg's law, λ = 2d sin θ, and their strengths from the structure factor F = Σ f·exp(−2π² g·U·g)·exp(2πi g·r), summed over the atoms. Here g is the reciprocal vector of length 1/d, r an atom's place, U its tensor of mean square displacements, and f its scattering strength. For X-rays f starts at the atomic number and falls with sin θ/λ, and for neutrons it's a fixed length, which doesn't grow with the atomic number. Both come from standard tables for neutral, natural atoms. The wavelength is set to λ = 1.5406 Å (copper Kα₁) throughout.

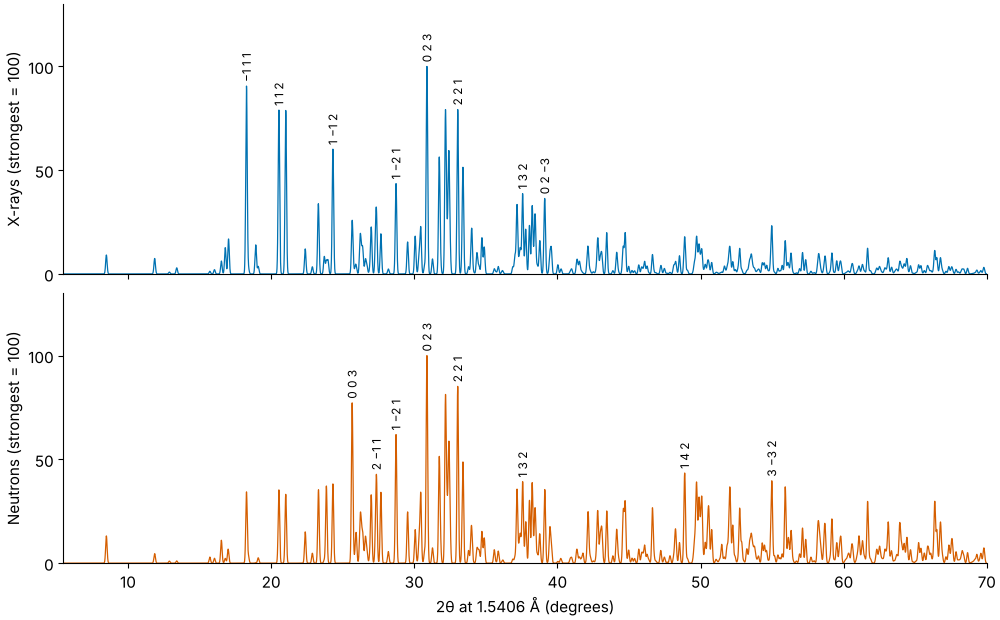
The calculated powder pattern of S269, for X-rays (top) and neutrons (bottom). Lines are given a full width of 0.12°, and some strong peaks are labelled, in the conventional cell of S269, by the reflection that adds the most at their top.

### Polymorph S269

DFT's static cell, in P1, has a = 7.506, b = 7.608 and c = 10.830 Å, with α = 76.6°, β = 81.0° and γ = 89.3°. The thermal strain comes from the learned potential's phonons in twelve strained cells. To first order it is the elastic compliance times Σ E·γ/V, where E is a mode's energy with its zero-point part, γ its Grüneisen tensor and V the volume. At 300 K that gives 0.69%, 1.17% and 0.00% along a, b and c. The cell then has a = 7.558, b = 7.697 and c = 10.830 Å, with α = 77.0°, β = 80.6° and γ = 89.4°, which is 1.9% larger in volume. The fractional coordinates are left as DFT's.

#### Thermal motion

An atom of mass m has U = Σ E·e·e*/(m·ω²), averaged over the mesh's wave vectors and summed over the branches, where E is a mode's energy with its zero-point part and e the atom's part of its eigenvector. These come from the learned potential's harmonic phonons, on a mesh of 10×10×8. A finite mesh misses a little of the longest waves' motion. At 300 K the distinct sites have the following, in Å², with B = 8π²U for the mean.

| Element and Wyckoff letter | x | y | z | Least U | Middle | Greatest | Mean U | B |
| --- | --- | --- | --- | --- | --- | --- | --- | --- |
| Zn a | 0.8926 | 0.3217 | 0.3676 | 0.0218 | 0.0226 | 0.0313 | 0.0252 | 1.99 |
| Zn a | 0.2659 | 0.8335 | 0.5227 | 0.0185 | 0.0215 | 0.0296 | 0.0232 | 1.83 |
| Br a | 0.7706 | 0.4788 | 0.9236 | 0.0173 | 0.0215 | 0.0878 | 0.0422 | 3.33 |
| Br a | 0.8919 | 0.9783 | 0.9293 | 0.0162 | 0.0208 | 0.1073 | 0.0481 | 3.80 |
| Br a | 0.4647 | 0.5948 | 0.5990 | 0.0208 | 0.0218 | 0.0246 | 0.0224 | 1.77 |
| Br a | 0.3445 | 0.0913 | 0.5964 | 0.0194 | 0.0209 | 0.0479 | 0.0294 | 2.32 |
| Br a | 0.2003 | 0.4450 | 0.3236 | 0.0197 | 0.0229 | 0.0366 | 0.0264 | 2.08 |
| Br a | 0.8235 | 0.2295 | 0.5965 | 0.0172 | 0.0222 | 0.0439 | 0.0278 | 2.19 |
| Br a | 0.8309 | 0.0895 | 0.2598 | 0.0197 | 0.0252 | 0.0708 | 0.0386 | 3.04 |
| Br a | 0.9635 | 0.7197 | 0.5765 | 0.0185 | 0.0245 | 0.0395 | 0.0275 | 2.17 |
| Br a | 0.3706 | 0.0929 | 0.9589 | 0.0197 | 0.0205 | 0.0273 | 0.0225 | 1.78 |
| Br a | 0.7192 | 0.5704 | 0.2645 | 0.0221 | 0.0236 | 0.0321 | 0.0259 | 2.05 |
| Br a | 0.3434 | 0.9293 | 0.2912 | 0.0150 | 0.0230 | 0.0466 | 0.0282 | 2.23 |
| Br a | 0.2762 | 0.5863 | 0.9650 | 0.0204 | 0.0233 | 0.0251 | 0.0229 | 1.81 |
| Ba a | 0.1154 | 0.3470 | 0.7683 | 0.0177 | 0.0190 | 0.0243 | 0.0203 | 1.61 |
| Ba a | 0.6150 | 0.8484 | 0.7735 | 0.0164 | 0.0183 | 0.0230 | 0.0192 | 1.52 |
| Eu a | 0.5007 | 0.3041 | 0.1423 | 0.0165 | 0.0217 | 0.0357 | 0.0246 | 1.95 |
| Eu a | 0.0761 | 0.8013 | 0.1452 | 0.0174 | 0.0247 | 0.0267 | 0.0229 | 1.81 |

| T (K) | Mean U of Zn | Mean U of Br | Mean U of Ba | Mean U of Eu |
| --- | --- | --- | --- | --- |
| 0 | 0.0028 | 0.0030 | 0.0019 | 0.0020 |
| 100 | 0.0086 | 0.0105 | 0.0068 | 0.0082 |
| 200 | 0.0163 | 0.0202 | 0.0133 | 0.0159 |
| 300 | 0.0242 | 0.0302 | 0.0198 | 0.0238 |
| 400 | 0.0322 | 0.0401 | 0.0263 | 0.0317 |
| 600 | 0.0482 | 0.0601 | 0.0394 | 0.0475 |
| 900 | 0.0722 | 0.0900 | 0.0591 | 0.0711 |

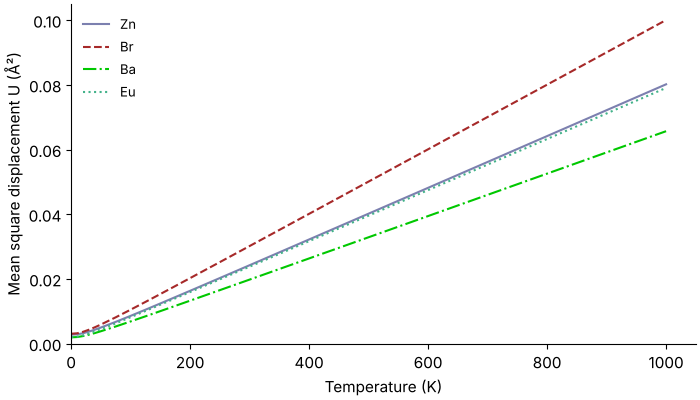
The harmonic mean square displacement along one direction in S269, averaged over directions and over each element's atoms. What remains at 0 K is zero-point motion.

#### The strongest X-ray line, worked through

For 0 2 3, d = 2.8926 Å, so 2θ = 30.89° and sin θ/λ = 0.1729 per Å. Each element's sum is over its atoms in the calculated cell of 18, and holds their phases and thermal factors.

| Element | f (electrons) | Sum, real part | Imaginary part |
| --- | --- | --- | --- |
| Zn | 25.27 | 0.065 | −0.002 |
| Br | 28.99 | 6.194 | −1.697 |
| Ba | 46.36 | 1.892 | 0.097 |
| Eu | 53.68 | 1.820 | 0.428 |

Adding f times each sum gives |F| = 367.3 electrons. The line's strength is |F|² times the number of equivalent reflections, 2, times the Lorentz and polarisation factor (1 + cos²2θ)/(sin²θ·cos θ) = 25.4. Neutrons have the same form without the factor 1 + cos²2θ.

#### Lines

From 2θ = 3.1° to 70°, 392 distinct reflections reach 1% of the strongest for X-rays or for neutrons. These are the 150 strongest. Reflections that overlap are listed apart.

| h k l | d (Å) | 2θ (°) | Equivalents | X-ray F (electrons) | X-ray strength (strongest = 100) | Neutron F (fm) | Neutron strength (strongest = 100) |
| --- | --- | --- | --- | --- | --- | --- | --- |
| 0 0 1 | 10.4071 | 8.49 | 2 | 30.5 | 9.9 | 7.1 | 14.7 |
| 1 0 0 | 7.4528 | 11.87 | 2 | 38.6 | 8.0 | 5.8 | 5.1 |
| 1 −1 0 | 5.3606 | 16.52 | 2 | 49.5 | 6.7 | 12.6 | 12.3 |
| 1 1 1 | 5.2740 | 16.80 | 2 | 72.0 | 13.7 | 5.8 | 2.6 |
| 1 1 0 | 5.2140 | 16.99 | 2 | 19.0 | 0.9 | 9.4 | 6.5 |
| 0 0 2 | 5.2035 | 17.03 | 2 | 82.3 | 17.5 | 4.2 | 1.3 |
| −1 1 1 | 4.8496 | 18.28 | 2 | 209.6 | 97.8 | 24.5 | 38.3 |
| 1 −1 1 | 4.6858 | 18.92 | 2 | 85.4 | 15.1 | 1.9 | 0.2 |
| 1 1 2 | 4.3200 | 20.54 | 2 | 220.9 | 85.4 | 27.9 | 39.5 |
| 1 1 −1 | 4.2226 | 21.02 | 2 | 226.0 | 85.2 | 27.7 | 37.1 |
| 1 0 −2 | 3.9687 | 22.38 | 2 | 94.4 | 13.0 | 19.8 | 16.9 |
| −1 1 2 | 3.8151 | 23.30 | 2 | 151.3 | 30.9 | 19.9 | 15.7 |
| 0 2 1 | 3.8123 | 23.31 | 2 | 66.9 | 6.0 | 24.8 | 24.4 |
| 0 2 0 | 3.7489 | 23.71 | 2 | 83.4 | 9.0 | 6.5 | 1.6 |
| 2 0 0 | 3.7264 | 23.86 | 2 | 71.5 | 6.6 | 33.1 | 41.5 |
| 2 0 1 | 3.7089 | 23.97 | 2 | 73.4 | 6.8 | 1.7 | 0.1 |
| 1 −1 2 | 3.6574 | 24.32 | 2 | 229.8 | 65.0 | 34.2 | 42.7 |
| 0 0 3 | 3.4690 | 25.66 | 2 | 152.8 | 25.7 | 50.4 | 83.6 |
| 0 1 3 | 3.4603 | 25.72 | 2 | 67.0 | 4.9 | 13.8 | 6.3 |
| 0 2 2 | 3.4314 | 25.95 | 2 | 52.5 | 3.0 | 20.9 | 14.0 |
| 2 1 1 | 3.3966 | 26.22 | 2 | 126.9 | 16.9 | 25.3 | 20.3 |
| 1 −2 0 | 3.3870 | 26.29 | 2 | 96.8 | 9.8 | 22.1 | 15.4 |
| 2 −1 0 | 3.3745 | 26.39 | 2 | 109.0 | 12.3 | 21.3 | 14.2 |
| −1 2 1 | 3.3501 | 26.59 | 2 | 84.2 | 7.2 | 20.9 | 13.5 |
| 2 0 −1 | 3.3370 | 26.69 | 2 | 61.2 | 3.8 | 14.3 | 6.3 |
| 2 1 0 | 3.3007 | 26.99 | 2 | 143.9 | 20.5 | 33.3 | 33.2 |
| 1 1 −2 | 3.2643 | 27.30 | 2 | 130.1 | 16.3 | 21.1 | 13.1 |
| 2 −1 1 | 3.2567 | 27.36 | 2 | 163.6 | 25.7 | 37.7 | 41.3 |
| 1 2 2 | 3.2214 | 27.67 | 2 | 149.4 | 20.9 | 36.6 | 38.2 |
| 1 −2 1 | 3.1053 | 28.73 | 2 | 233.2 | 47.1 | 51.1 | 69.3 |
| −1 2 2 | 3.0220 | 29.54 | 2 | 142.9 | 16.7 | 33.1 | 27.6 |
| −1 1 3 | 2.9701 | 30.06 | 2 | 157.4 | 19.5 | 27.0 | 17.8 |
| 2 1 −1 | 2.9442 | 30.33 | 2 | 114.4 | 10.1 | 21.9 | 11.5 |
| 1 2 −1 | 2.9332 | 30.45 | 2 | 176.9 | 23.9 | 39.6 | 37.4 |
| 2 −1 2 | 2.8962 | 30.85 | 2 | 119.2 | 10.6 | 25.6 | 15.2 |
| 0 2 3 | 2.8926 | 30.89 | 2 | 367.3 | 100.0 | 65.7 | 100.0 |
| 1 −1 3 | 2.8579 | 31.27 | 2 | 104.1 | 7.8 | 19.1 | 8.2 |
| 2 0 −2 | 2.8166 | 31.74 | 2 | 290.4 | 58.9 | 49.7 | 54.4 |
| 1 2 3 | 2.8097 | 31.82 | 2 | 97.7 | 6.6 | 21.4 | 10.0 |
| 2 0 3 | 2.7794 | 32.18 | 2 | 350.5 | 83.3 | 63.8 | 87.4 |
| −2 1 2 | 2.7705 | 32.29 | 2 | 165.1 | 18.4 | 35.8 | 27.3 |
| 0 2 −2 | 2.7603 | 32.41 | 2 | 293.6 | 57.6 | 51.5 | 56.3 |
| 2 1 3 | 2.7539 | 32.49 | 2 | 160.5 | 17.1 | 33.3 | 23.5 |
| 2 2 1 | 2.7093 | 33.04 | 2 | 365.6 | 85.7 | 68.3 | 95.3 |
| 2 −2 0 | 2.6803 | 33.40 | 2 | 292.4 | 53.5 | 50.8 | 51.7 |
| 0 1 4 | 2.6504 | 33.79 | 2 | 78.4 | 3.7 | 18.7 | 6.8 |
| 2 2 2 | 2.6370 | 33.97 | 2 | 105.1 | 6.7 | 24.6 | 11.7 |
| 1 1 4 | 2.6330 | 34.02 | 2 | 180.6 | 19.6 | 24.5 | 11.7 |
| 2 2 0 | 2.6070 | 34.37 | 2 | 131.2 | 10.1 | 18.5 | 6.5 |
| 1 1 −3 | 2.5813 | 34.72 | 2 | 180.8 | 18.8 | 30.2 | 17.0 |
| 2 −2 1 | 2.5695 | 34.89 | 2 | 156.5 | 13.9 | 27.0 | 13.5 |
| 2 1 −2 | 2.5205 | 35.59 | 2 | 69.9 | 2.7 | 20.1 | 7.2 |
| 1 2 −2 | 2.5017 | 35.87 | 2 | 84.3 | 3.8 | 19.0 | 6.3 |
| −1 3 1 | 2.4164 | 37.18 | 2 | 269.2 | 35.9 | 49.1 | 39.7 |
| 0 2 4 | 2.4073 | 37.32 | 2 | 117.8 | 6.8 | 22.6 | 8.3 |
| 3 1 1 | 2.4014 | 37.42 | 2 | 126.2 | 7.8 | 24.7 | 9.9 |
| 1 3 2 | 2.3924 | 37.57 | 2 | 277.2 | 37.2 | 47.8 | 36.9 |
| 1 −3 0 | 2.3896 | 37.61 | 2 | 113.6 | 6.2 | 24.0 | 9.3 |
| −1 1 4 | 2.3804 | 37.76 | 2 | 138.3 | 9.2 | 15.3 | 3.7 |
| 3 −1 0 | 2.3780 | 37.80 | 2 | 170.7 | 13.9 | 31.8 | 16.2 |
| 3 −1 1 | 2.3634 | 38.04 | 2 | 214.8 | 21.7 | 42.6 | 28.6 |
| 2 0 −3 | 2.3520 | 38.24 | 2 | 256.2 | 30.5 | 50.6 | 40.1 |
| 3 1 2 | 2.3409 | 38.42 | 2 | 143.4 | 9.5 | 19.0 | 5.6 |
| 3 1 0 | 2.3389 | 38.46 | 2 | 202.5 | 18.8 | 36.1 | 20.1 |
| 2 0 4 | 2.3216 | 38.76 | 2 | 153.6 | 10.7 | 28.5 | 12.4 |
| −1 3 2 | 2.3195 | 38.79 | 2 | 131.9 | 7.8 | 16.6 | 4.2 |
| 1 −1 4 | 2.3028 | 39.09 | 2 | 183.1 | 14.9 | 25.6 | 9.8 |
| 0 2 −3 | 2.3003 | 39.13 | 2 | 245.8 | 26.7 | 44.9 | 30.3 |
| 1 −2 3 | 2.2811 | 39.47 | 2 | 149.5 | 9.7 | 35.1 | 18.1 |
| −3 1 1 | 2.2756 | 39.57 | 2 | 170.9 | 12.6 | 25.2 | 9.3 |
| 1 3 −1 | 2.1721 | 41.54 | 2 | 128.9 | 6.4 | 15.4 | 3.2 |
| 1 1 5 | 2.1453 | 42.09 | 2 | 133.6 | 6.7 | 20.4 | 5.5 |
| 2 1 −3 | 2.1422 | 42.15 | 2 | 168.4 | 10.6 | 43.5 | 24.8 |
| 2 −1 4 | 2.1106 | 42.81 | 2 | 125.3 | 5.7 | 32.8 | 13.8 |
| 3 0 −2 | 2.1099 | 42.83 | 2 | 104.9 | 4.0 | 22.0 | 6.2 |
| 1 1 −4 | 2.1092 | 42.84 | 2 | 147.5 | 7.9 | 19.6 | 4.9 |
| 2 −3 0 | 2.1028 | 42.98 | 2 | 128.6 | 5.9 | 28.4 | 10.2 |
| 3 2 2 | 2.0977 | 43.09 | 2 | 124.0 | 5.5 | 25.2 | 8.0 |
| 0 0 5 | 2.0814 | 43.44 | 2 | 247.3 | 21.4 | 45.4 | 25.6 |
| −3 2 1 | 2.0510 | 44.12 | 2 | 130.3 | 5.7 | 27.9 | 9.4 |
| 2 3 0 | 2.0495 | 44.15 | 2 | 100.0 | 3.4 | 23.7 | 6.8 |
| 1 2 5 | 2.0299 | 44.60 | 2 | 182.7 | 11.0 | 45.8 | 24.9 |
| 0 2 5 | 2.0241 | 44.74 | 2 | 249.4 | 20.4 | 50.6 | 30.3 |
| −2 1 4 | 2.0137 | 44.98 | 2 | 110.3 | 3.9 | 24.4 | 7.0 |
| 2 0 −4 | 1.9844 | 45.68 | 2 | 122.8 | 4.7 | 25.8 | 7.6 |
| 1 −2 4 | 1.9459 | 46.64 | 2 | 182.8 | 10.0 | 51.6 | 29.3 |
| −1 2 5 | 1.8848 | 48.24 | 2 | 127.7 | 4.5 | 36.4 | 13.8 |
| 0 4 0 | 1.8744 | 48.53 | 2 | 186.5 | 9.5 | 32.8 | 11.1 |
| 1 4 1 | 1.8621 | 48.87 | 2 | 163.0 | 7.1 | 44.0 | 19.7 |
| 1 4 2 | 1.8613 | 48.89 | 2 | 166.5 | 7.4 | 42.6 | 18.4 |
| −1 4 1 | 1.8602 | 48.93 | 2 | 128.8 | 4.4 | 35.0 | 12.5 |
| 4 1 1 | 1.8376 | 49.57 | 2 | 124.3 | 4.0 | 26.9 | 7.2 |
| 2 1 −4 | 1.8353 | 49.63 | 2 | 100.9 | 2.6 | 25.8 | 6.6 |
| −1 4 2 | 1.8324 | 49.72 | 2 | 228.2 | 13.4 | 61.1 | 36.9 |
| 1 −4 0 | 1.8299 | 49.79 | 2 | 101.3 | 2.6 | 25.4 | 6.4 |
| 4 −1 1 | 1.8264 | 49.89 | 2 | 236.6 | 14.3 | 57.6 | 32.6 |
| 4 1 2 | 1.8228 | 50.00 | 2 | 153.0 | 6.0 | 38.3 | 14.4 |
| 4 −1 0 | 1.8201 | 50.08 | 2 | 176.3 | 7.9 | 47.0 | 21.6 |
| 1 2 −4 | 1.8188 | 50.11 | 2 | 135.7 | 4.7 | 37.4 | 13.6 |
| 2 −1 5 | 1.8112 | 50.34 | 2 | 133.6 | 4.5 | 32.1 | 10.0 |
| 1 4 0 | 1.8060 | 50.49 | 2 | 129.2 | 4.2 | 36.6 | 12.9 |
| 3 3 2 | 1.8031 | 50.58 | 2 | 108.6 | 2.9 | 45.6 | 20.0 |
| 4 1 0 | 1.7966 | 50.78 | 2 | 148.5 | 5.4 | 41.4 | 16.3 |
| −3 3 1 | 1.7736 | 51.48 | 2 | 47.5 | 0.5 | 30.0 | 8.4 |
| −4 1 1 | 1.7611 | 51.88 | 2 | 113.6 | 3.0 | 26.7 | 6.6 |
| 3 3 3 | 1.7580 | 51.97 | 2 | 158.2 | 5.8 | 30.9 | 8.8 |
| 4 1 3 | 1.7562 | 52.03 | 2 | 164.6 | 6.3 | 49.2 | 22.2 |
| 1 0 6 | 1.7548 | 52.07 | 2 | 165.1 | 6.3 | 43.2 | 17.1 |
| 1 −4 1 | 1.7494 | 52.25 | 2 | 142.7 | 4.7 | 42.4 | 16.4 |
| 0 0 6 | 1.7345 | 52.73 | 2 | 221.9 | 11.1 | 49.2 | 21.7 |
| −2 1 5 | 1.7343 | 52.74 | 2 | 93.8 | 2.0 | 29.2 | 7.7 |
| 0 2 6 | 1.7301 | 52.88 | 2 | 99.8 | 2.2 | 34.9 | 10.9 |
| −1 3 5 | 1.7138 | 53.42 | 2 | 143.3 | 4.5 | 29.0 | 7.4 |
| 4 1 −1 | 1.7101 | 53.54 | 2 | 112.4 | 2.8 | 27.0 | 6.4 |
| 2 4 1 | 1.7097 | 53.56 | 2 | 171.5 | 6.4 | 28.9 | 7.3 |
| 1 4 4 | 1.7036 | 53.77 | 2 | 110.3 | 2.6 | 29.9 | 7.7 |
| 4 −1 3 | 1.6878 | 54.31 | 2 | 141.7 | 4.2 | 33.6 | 9.7 |
| 2 2 6 | 1.6696 | 54.95 | 2 | 204.1 | 8.6 | 40.1 | 13.5 |
| 3 −3 2 | 1.6685 | 54.99 | 2 | 250.6 | 12.9 | 56.6 | 26.8 |
| 3 −2 4 | 1.6441 | 55.88 | 2 | 122.7 | 3.0 | 27.8 | 6.3 |
| 3 3 −1 | 1.6429 | 55.92 | 2 | 273.9 | 14.8 | 65.8 | 35.4 |
| 3 −1 5 | 1.6385 | 56.08 | 2 | 146.0 | 4.2 | 27.5 | 6.1 |
| 1 −4 2 | 1.6366 | 56.15 | 2 | 126.6 | 3.1 | 36.7 | 10.9 |
| 2 2 −4 | 1.6321 | 56.32 | 2 | 172.4 | 5.8 | 36.4 | 10.7 |
| 2 −2 5 | 1.6113 | 57.12 | 2 | 191.8 | 6.9 | 40.4 | 12.9 |
| 2 4 4 | 1.6107 | 57.14 | 2 | 155.1 | 4.5 | 28.5 | 6.4 |
| −2 4 3 | 1.6055 | 57.34 | 2 | 194.1 | 7.0 | 38.5 | 11.6 |
| 1 4 −2 | 1.5843 | 58.18 | 2 | 133.8 | 3.2 | 40.1 | 12.3 |
| −4 2 2 | 1.5826 | 58.25 | 2 | 182.8 | 6.0 | 37.8 | 10.9 |
| 1 2 −5 | 1.5787 | 58.41 | 2 | 94.1 | 1.6 | 28.8 | 6.3 |
| 4 −1 4 | 1.5726 | 58.66 | 2 | 140.7 | 3.5 | 39.7 | 11.9 |
| 3 1 −4 | 1.5713 | 58.71 | 2 | 166.2 | 4.9 | 36.7 | 10.2 |
| 3 3 5 | 1.5600 | 59.18 | 2 | 248.9 | 10.8 | 56.1 | 23.5 |
| 1 3 −4 | 1.5516 | 59.53 | 2 | 155.8 | 4.2 | 30.8 | 7.0 |
| −4 1 3 | 1.5450 | 59.81 | 2 | 113.4 | 2.2 | 35.4 | 9.2 |
| −1 4 5 | 1.5161 | 61.07 | 2 | 152.2 | 3.7 | 43.6 | 13.5 |
| 1 −4 3 | 1.5103 | 61.33 | 2 | 108.5 | 1.9 | 30.7 | 6.7 |
| −3 3 4 | 1.5028 | 61.67 | 2 | 256.3 | 10.4 | 60.2 | 25.5 |
| −2 2 6 | 1.4851 | 62.49 | 2 | 141.8 | 3.1 | 32.2 | 7.2 |
| 4 1 −3 | 1.4719 | 63.11 | 2 | 187.4 | 5.3 | 49.2 | 16.4 |
| 1 4 −3 | 1.4556 | 63.90 | 2 | 166.4 | 4.1 | 48.8 | 15.9 |
| 4 −1 5 | 1.4493 | 64.22 | 2 | 125.2 | 2.3 | 32.9 | 7.2 |
| 2 2 −5 | 1.4455 | 64.40 | 2 | 159.0 | 3.6 | 31.2 | 6.4 |
| 3 −3 4 | 1.4448 | 64.44 | 2 | 161.3 | 3.7 | 33.0 | 7.2 |
| 2 −2 6 | 1.4290 | 65.24 | 2 | 160.1 | 3.6 | 33.6 | 7.3 |
| 4 1 6 | 1.4074 | 66.37 | 2 | 233.6 | 7.4 | 63.1 | 25.2 |
| 2 4 6 | 1.4048 | 66.50 | 2 | 156.5 | 3.3 | 32.0 | 6.4 |
| 2 −5 0 | 1.4047 | 66.51 | 2 | 119.6 | 1.9 | 32.7 | 6.7 |
| 1 5 −1 | 1.4001 | 66.76 | 2 | 192.3 | 4.9 | 43.1 | 11.6 |
| 2 1 −6 | 1.4000 | 66.77 | 2 | 116.7 | 1.8 | 31.8 | 6.3 |

### Limits

As a test, six supercells were drawn from the harmonic phonons' own distribution of displacements, with zero-point motion. This is the rms force that the harmonic constants miss in them, as a share of the whole, at the first of 100, 300 and 600 K where it passes 40%. A large share need not shift an element's mean frequency much.

| T (K) | All atoms of S269 | Zn | Br | Ba | Eu |
| --- | --- | --- | --- | --- | --- |
| 300 | 33% | 30% | 32% | 35% | 41% |
| 600 | 46% | 45% | 45% | 51% | 48% |

Texture, absorption, anomalous scattering and diffuse scattering are left out. The neutron pattern is the nuclei's alone, with no magnetic lines. Neutrons are strongly absorbed by natural Eu, and that absorption is left out. In S269 46% of the rms force at 600 K isn't harmonic, so its values at that temperature and above are rough. For Eu in S269 41% of the rms force isn't harmonic at 300 K, so that element's motion is rough from there. No separate long-range electric term is added to the phonons, so the splitting of longitudinal from transverse optical modes is missing at Γ and rough near it.

The expansion behind the warm cell proved to hang on the size of the strains used to find it, so that cell and its lines' angles are rough.

## Local structure and the atoms' vibrations of polymorph S269

The phonons here are calculated in the learned interatomic potential that was used for the structure search.

Total scattering and X-ray absorption fine structure see distances between atoms, blurred by vibration. Neighbours tend to move together, so the blur is less than their separate motions would give. For two atoms joined by the unit vector d, the mean square relative displacement is σ² = d·U₁·d + d·U₂·d − 2⟨(d·u₁)(d·u₂)⟩, where U is an atom's own mean square displacement and the last term is summed over all the phonons with their phases.

### Polymorph S269

The phonons are the learned potential's, from a supercell of 216 atoms and a mesh of 10×10×8 wave vectors. Distances are those of its static structure, with no thermal expansion.

#### Near contacts

Each row is a set of contacts that symmetry makes equal, in the first shell of its two elements. Two elements are listed if their shortest distance is within 1.25 times the larger of their nearest-neighbour distances. A shell ends at the widest gap in their distances that begins within 1.35 times the shortest. σ² is in Å². The last column is the share of the two atoms' separate motion at 300 K that their moving together removes.

| Pair | Length (Å) | In the primitive cell | σ² at 20 K | σ² at 100 K | σ² at 200 K | σ² at 300 K | σ² at 450 K | σ² at 600 K | Correlation |
| --- | --- | --- | --- | --- | --- | --- | --- | --- | --- |
| Zn–Br | 2.381 | 1 | 0.0021 | 0.0023 | 0.0032 | 0.0044 | 0.0063 | 0.0083 | 90% |
| Zn–Br | 2.387 | 1 | 0.0021 | 0.0024 | 0.0034 | 0.0046 | 0.0066 | 0.0087 | 90% |
| Zn–Br | 2.396 | 1 | 0.0022 | 0.0024 | 0.0034 | 0.0047 | 0.0068 | 0.0089 | 90% |
| Zn–Br | 2.413 | 1 | 0.0023 | 0.0026 | 0.0038 | 0.0052 | 0.0075 | 0.0099 | 89% |
| Zn–Br | 2.413 | 1 | 0.0023 | 0.0026 | 0.0037 | 0.0052 | 0.0074 | 0.0098 | 89% |
| Zn–Br | 2.417 | 1 | 0.0023 | 0.0026 | 0.0038 | 0.0052 | 0.0075 | 0.0098 | 86% |
| Zn–Br | 2.431 | 1 | 0.0024 | 0.0027 | 0.0040 | 0.0056 | 0.0081 | 0.0107 | 88% |
| Zn–Br | 2.433 | 1 | 0.0024 | 0.0028 | 0.0042 | 0.0058 | 0.0084 | 0.0110 | 88% |
| Ba–Br | 3.143 | 1 | 0.0026 | 0.0039 | 0.0066 | 0.0096 | 0.0142 | 0.0189 | 77% |
| Ba–Br | 3.177 | 1 | 0.0028 | 0.0044 | 0.0077 | 0.0112 | 0.0166 | 0.0220 | 70% |
| Ba–Br | 3.197 | 1 | 0.0029 | 0.0046 | 0.0080 | 0.0117 | 0.0173 | 0.0230 | 71% |
| Ba–Br | 3.254 | 1 | 0.0033 | 0.0057 | 0.0104 | 0.0152 | 0.0226 | 0.0300 | 63% |
| Ba–Br | 3.274 | 1 | 0.0031 | 0.0052 | 0.0092 | 0.0135 | 0.0200 | 0.0265 | 65% |
| Ba–Br | 3.276 | 1 | 0.0033 | 0.0056 | 0.0100 | 0.0147 | 0.0219 | 0.0291 | 65% |
| Ba–Br | 3.277 | 1 | 0.0031 | 0.0052 | 0.0092 | 0.0134 | 0.0199 | 0.0265 | 66% |
| Ba–Br | 3.283 | 1 | 0.0032 | 0.0055 | 0.0100 | 0.0146 | 0.0217 | 0.0288 | 70% |
| Ba–Br | 3.298 | 1 | 0.0033 | 0.0055 | 0.0099 | 0.0145 | 0.0215 | 0.0286 | 66% |
| Ba–Br | 3.307 | 1 | 0.0033 | 0.0059 | 0.0106 | 0.0156 | 0.0232 | 0.0308 | 65% |
| Ba–Br | 3.312 | 1 | 0.0032 | 0.0057 | 0.0103 | 0.0151 | 0.0225 | 0.0298 | 58% |
| Ba–Br | 3.328 | 1 | 0.0037 | 0.0068 | 0.0125 | 0.0184 | 0.0273 | 0.0363 | 56% |
| Ba–Br | 3.340 | 1 | 0.0037 | 0.0070 | 0.0128 | 0.0189 | 0.0281 | 0.0374 | 59% |
| Ba–Br | 3.359 | 1 | 0.0037 | 0.0071 | 0.0130 | 0.0192 | 0.0286 | 0.0380 | 60% |
| Ba–Br | 3.376 | 1 | 0.0039 | 0.0077 | 0.0142 | 0.0210 | 0.0313 | 0.0416 | 53% |
| Ba–Br | 3.421 | 1 | 0.0042 | 0.0089 | 0.0167 | 0.0248 | 0.0369 | 0.0491 | 46% |
| Eu–Br | 2.952 | 1 | 0.0023 | 0.0033 | 0.0056 | 0.0081 | 0.0119 | 0.0158 | 80% |
| Eu–Br | 2.968 | 1 | 0.0024 | 0.0035 | 0.0060 | 0.0087 | 0.0128 | 0.0170 | 77% |
| Eu–Br | 3.048 | 1 | 0.0028 | 0.0044 | 0.0078 | 0.0114 | 0.0169 | 0.0224 | 77% |
| Eu–Br | 3.060 | 1 | 0.0027 | 0.0043 | 0.0075 | 0.0109 | 0.0161 | 0.0214 | 78% |
| Eu–Br | 3.102 | 1 | 0.0031 | 0.0054 | 0.0097 | 0.0143 | 0.0212 | 0.0282 | 69% |
| Eu–Br | 3.104 | 1 | 0.0028 | 0.0046 | 0.0082 | 0.0120 | 0.0177 | 0.0235 | 66% |
| Eu–Br | 3.122 | 1 | 0.0032 | 0.0056 | 0.0101 | 0.0149 | 0.0221 | 0.0294 | 77% |
| Eu–Br | 3.145 | 1 | 0.0034 | 0.0060 | 0.0110 | 0.0161 | 0.0240 | 0.0318 | 69% |
| Eu–Br | 3.184 | 1 | 0.0034 | 0.0063 | 0.0115 | 0.0169 | 0.0252 | 0.0334 | 57% |
| Eu–Br | 3.197 | 1 | 0.0037 | 0.0070 | 0.0129 | 0.0191 | 0.0284 | 0.0377 | 64% |
| Eu–Br | 3.202 | 1 | 0.0036 | 0.0072 | 0.0133 | 0.0196 | 0.0291 | 0.0388 | 60% |
| Eu–Br | 3.206 | 1 | 0.0042 | 0.0089 | 0.0166 | 0.0246 | 0.0367 | 0.0488 | 49% |
| Eu–Br | 3.251 | 1 | 0.0041 | 0.0087 | 0.0164 | 0.0243 | 0.0362 | 0.0481 | 49% |
| Eu–Br | 3.256 | 1 | 0.0045 | 0.0100 | 0.0189 | 0.0280 | 0.0418 | 0.0557 | 42% |

Where a shell is narrow, a measurement sees its thermal σ² and the static variance of its lengths added together. By kind, and split at any gap of over 0.2 Å, these are:

| Pair | Contacts in the primitive cell | Mean length (Å) | Static variance (Å²) | Thermal σ² at 20 K (Å²) | At 300 K | Range of lengths (Å) | Range of σ² at 300 K |
| --- | --- | --- | --- | --- | --- | --- | --- |
| Zn–Br | 8 | 2.409 | 0.0003 | 0.0022 | 0.0051 | 2.381 to 2.433 | 0.0044 to 0.0058 |
| Ba–Br | 16 | 3.289 | 0.0049 | 0.0033 | 0.0157 | 3.143 to 3.421 | 0.0096 to 0.0248 |
| Eu–Br | 14 | 3.128 | 0.0086 | 0.0033 | 0.0163 | 2.952 to 3.256 | 0.0081 to 0.0280 |

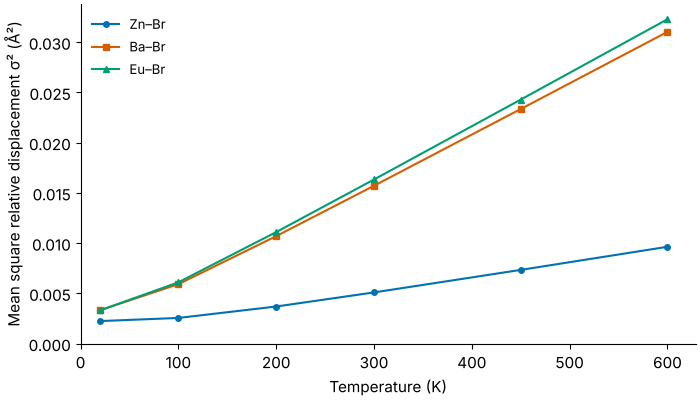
The mean σ² of each kind of near contact in S269. A stiff bond has a small value that rises slowly.

#### Pair distribution

Every pair within 13.5 Å adds a Gaussian of variance σ² at its distance. With ρᵢⱼ(r) the pairs of two elements per Å and per atom, each counted from both of its atoms, ρ the atoms per Å³ and w an element's weight, G(r) = Σ wᵢ·wⱼ·ρᵢⱼ(r)/(⟨w⟩²·r) − 4πr·ρ. Here ρ = 1/32.817. For X-rays w is taken as the atomic number, and for neutrons it is the natural element's scattering length in pymatgen's table. At 300 K, in 1/Å²:

| r (Å) | X-rays | neutrons |
| --- | --- | --- |
| 1.20 | −0.46 | −0.46 |
| 1.30 | −0.50 | −0.50 |
| 1.40 | −0.54 | −0.54 |
| 1.50 | −0.57 | −0.57 |
| 1.60 | −0.61 | −0.61 |
| 1.70 | −0.65 | −0.65 |
| 1.80 | −0.69 | −0.69 |
| 1.90 | −0.73 | −0.73 |
| 2.00 | −0.77 | −0.77 |
| 2.10 | −0.80 | −0.80 |
| 2.20 | −0.82 | −0.81 |
| 2.30 | −0.41 | −0.24 |
| 2.40 | 0.40 | 0.89 |
| 2.50 | −0.38 | −0.16 |
| 2.60 | −0.95 | −0.93 |
| 2.70 | −1.02 | −1.02 |
| 2.80 | −0.90 | −0.93 |
| 2.90 | −0.34 | −0.48 |
| 3.00 | 0.55 | 0.22 |
| 3.10 | 1.43 | 0.83 |
| 3.20 | 1.87 | 1.07 |
| 3.30 | 1.46 | 0.71 |
| 3.40 | 0.50 | 0.08 |
| 3.50 | −0.22 | −0.26 |
| 3.60 | −0.28 | 0.00 |
| 3.70 | 0.14 | 0.72 |
| 3.80 | 0.58 | 1.35 |
| 3.90 | 0.66 | 1.41 |
| 4.00 | 0.42 | 0.99 |
| 4.10 | 0.05 | 0.44 |
| 4.20 | −0.36 | −0.07 |
| 4.30 | −0.67 | −0.43 |
| 4.40 | −0.81 | −0.58 |
| 4.50 | −0.79 | −0.56 |
| 4.60 | −0.70 | −0.48 |
| 4.70 | −0.61 | −0.41 |
| 4.80 | −0.51 | −0.40 |
| 4.90 | −0.38 | −0.43 |
| 5.00 | −0.22 | −0.47 |
| 5.10 | −0.08 | −0.49 |
| 5.20 | 0.09 | −0.39 |
| 5.30 | 0.29 | −0.16 |
| 5.40 | 0.48 | 0.13 |
| 5.50 | 0.61 | 0.35 |
| 5.60 | 0.67 | 0.41 |
| 5.70 | 0.67 | 0.37 |
| 5.80 | 0.60 | 0.32 |
| 5.90 | 0.44 | 0.25 |
| 6.00 | 0.22 | 0.15 |
| 6.10 | 0.03 | 0.06 |
| 6.20 | −0.04 | 0.03 |
| 6.30 | 0.00 | 0.07 |
| 6.40 | 0.10 | 0.13 |
| 6.50 | 0.21 | 0.16 |
| 6.60 | 0.27 | 0.16 |
| 6.70 | 0.23 | 0.09 |
| 6.80 | 0.07 | −0.04 |
| 6.90 | −0.15 | −0.19 |
| 7.00 | −0.37 | −0.33 |
| 7.10 | −0.51 | −0.40 |
| 7.20 | −0.52 | −0.37 |
| 7.30 | −0.37 | −0.19 |
| 7.40 | −0.08 | 0.10 |
| 7.50 | 0.17 | 0.39 |
| 7.60 | 0.22 | 0.50 |
| 7.70 | 0.03 | 0.37 |
| 7.80 | −0.25 | 0.08 |
| 7.90 | −0.46 | −0.21 |
| 8.00 | −0.52 | −0.39 |

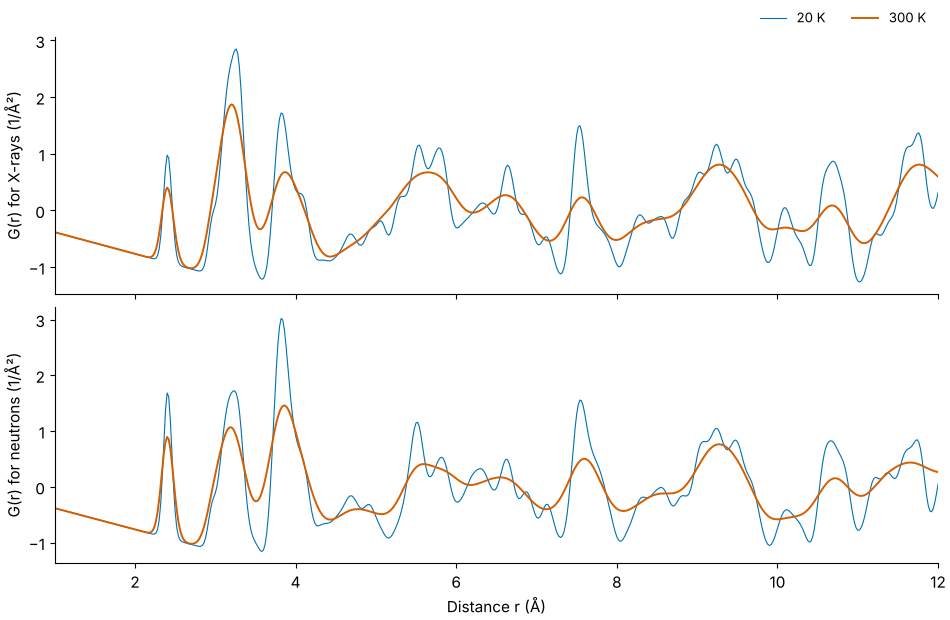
The reduced pair distribution function of S269 at 20 and 300 K, weighted for X-rays and for neutrons. The peaks' widths come from harmonic vibration alone, with no instrument's blur.

#### Kinetic energies and isotopes

An atom's kinetic energy K is half of its share of every mode's energy, and its mean force constant is its mass times its mean square angular frequency. K exceeds the classical 3kT/2 by an amount that, when hot, goes as the force constant over the mass, so among one element's sites the stiffest draws the heavy isotopes most. Modes too soft to count elsewhere are given their classical energy here. For a nominal isotope one unit heavier than the element's mean mass m, whether or not it has one, ln β = (K/kT − 3/2)/(m + 1), to first order in the mass. For the first site below at 300 K that is (40.893/25.852 − 1.5)/(65.38 + 1) = 1.23×10⁻³. Between two phases at equilibrium the difference of their 1000 ln β is the vibrational part of the fractionation, per thousand. In the heaviest elements the nucleus's size matters more.

| Element | Atoms | Nearest neighbour (Å) | K at 20 K (meV) | K at 300 K | K at 600 K | Force constant (N/m) | 1000 ln β at 300 K | At 600 K |
| --- | --- | --- | --- | --- | --- | --- | --- | --- |
| Zn | 1 | 2.387 | 14.182 | 40.893 | 78.627 | 112 | 1.23 | 0.31 |
| Zn | 1 | 2.381 | 14.658 | 41.043 | 78.704 | 120 | 1.32 | 0.33 |
| Br | 1 | 2.952 | 9.018 | 39.616 | 77.977 | 53 | 0.40 | 0.10 |
| Br | 1 | 2.968 | 8.685 | 39.548 | 77.943 | 49 | 0.37 | 0.09 |
| Br | 1 | 2.413 | 9.934 | 39.809 | 78.076 | 66 | 0.49 | 0.12 |
| Br | 1 | 2.396 | 9.578 | 39.799 | 78.071 | 65 | 0.49 | 0.12 |
| Br | 1 | 2.431 | 9.701 | 39.757 | 78.049 | 63 | 0.47 | 0.12 |
| Br | 1 | 2.387 | 9.577 | 39.792 | 78.068 | 65 | 0.49 | 0.12 |
| Br | 1 | 2.413 | 8.975 | 39.690 | 78.016 | 58 | 0.44 | 0.11 |
| Br | 1 | 2.381 | 9.320 | 39.766 | 78.055 | 63 | 0.47 | 0.12 |
| Br | 1 | 3.102 | 8.717 | 39.478 | 77.907 | 45 | 0.33 | 0.08 |
| Br | 1 | 2.433 | 9.415 | 39.708 | 78.024 | 59 | 0.44 | 0.11 |
| Br | 1 | 2.417 | 10.062 | 39.876 | 78.110 | 70 | 0.53 | 0.13 |
| Br | 1 | 3.048 | 8.580 | 39.460 | 77.898 | 43 | 0.33 | 0.08 |
| Ba | 1 | 3.143 | 7.968 | 39.399 | 77.868 | 68 | 0.17 | 0.04 |
| Ba | 1 | 3.177 | 8.046 | 39.411 | 77.874 | 69 | 0.18 | 0.04 |
| Eu | 1 | 2.952 | 7.179 | 39.294 | 77.815 | 63 | 0.13 | 0.03 |
| Eu | 1 | 2.968 | 7.387 | 39.324 | 77.830 | 66 | 0.14 | 0.03 |

### Limits

As a test, six supercells were drawn from the harmonic phonons' own distribution of displacements, with zero-point motion. This is the rms force that the harmonic constants miss in them, as a share of the whole, at the first of 100, 300 and 600 K where it passes 40%. A large share need not shift an element's mean frequency much.

| T (K) | All atoms of S269 | Zn | Br | Ba | Eu |
| --- | --- | --- | --- | --- | --- |
| 300 | 33% | 30% | 32% | 35% | 41% |
| 600 | 46% | 45% | 45% | 51% | 48% |

The motion is harmonic, so the peaks are symmetric. These values have no error bar of their own. The potential has no spins, so magnetic order, its heat capacity and its coupling to the lattice are left out. In S269 46% of the rms force at 600 K isn't harmonic, so its values at that temperature and above are rough. For Eu in S269 41% of the rms force isn't harmonic at 300 K, so that element's motion is rough from there. No separate long-range electric term is added to the phonons, so the splitting of longitudinal from transverse optical modes is missing at Γ and rough near it. Neutrons are strongly absorbed by natural Eu, and that absorption is left out.

## Optical properties of BaEuZnBr6 in polymorph S269

It is one ordered structure, in space group P1.

#### Set-up

The cell has 18 atoms, and these vectors in Å, which fix the axes x, y and z and all fractional coordinates: a₁ = (7.5062, -0.0076, -0.0176); a₂ = (0.1005, 7.6074, 0.0367); a₃ = (1.7206, 2.4345, 10.4120). The ground state is that of r²SCAN+rVV10 in VASP, at 600 eV on a 3×3×3 mesh, with 162 valence electrons. A Hubbard U − J of 5.3 eV on the f shell of Eu is added, as calculated in VASP for this composition, chosen within the range tried to match HSE06's gap, and the structure is kept as it was relaxed, without a U and with the relaxation's own spins. The spins are in the lowest collinear order that was found for a cell of 18 atoms, with all parallel.

```
       N       E                     dE             d eps       ncg     rms          rms(c)
DAV:   1     0.201479329659E+04    0.20148E+04   -0.66389E+04  6525   0.192E+03
DAV:   2     0.284946062402E+03   -0.17298E+04   -0.16099E+04  7215   0.532E+02
DAV:   3    -0.277293607861E+03   -0.56224E+03   -0.53073E+03  9726   0.300E+02
DAV:   4    -0.353952650525E+03   -0.76659E+02   -0.75410E+02 10524   0.147E+02
DAV:   5    -0.359770325193E+03   -0.58177E+01   -0.57500E+01 11010   0.470E+01
DAV:   6    -0.360338144930E+03   -0.56782E+00   -0.56400E+00 11424   0.139E+01    0.520E+01
DAV:   7    -0.338835800596E+03    0.21502E+02   -0.12275E+01 10434   0.542E+01    0.321E+01
DAV:   8    -0.340029144240E+03   -0.11933E+01   -0.52388E+00 11307   0.161E+01    0.261E+01
DAV:   9    -0.339950454069E+03    0.78690E-01   -0.13277E+00 11118   0.531E+00    0.252E+01
DAV:  10    -0.340026962742E+03   -0.76509E-01   -0.51442E-01 11307   0.391E+00    0.159E+01
DAV:  11    -0.340067489274E+03   -0.40527E-01   -0.78184E-01 10245   0.613E+00    0.168E+01
DAV:  12    -0.340157749894E+03   -0.90261E-01   -0.43092E-01 10974   0.342E+00    0.546E+00
DAV:  13    -0.340132942680E+03    0.24807E-01   -0.27551E-01 10488   0.282E+00    0.233E+00
DAV:  14    -0.340139350689E+03   -0.64080E-02   -0.77540E-02 12342   0.105E+00    0.645E-01
DAV:  15    -0.340142922854E+03   -0.35722E-02   -0.40793E-02 12099   0.663E-01    0.287E-01
DAV:  16    -0.340145314099E+03   -0.23912E-02   -0.24682E-02 12369   0.372E-01    0.339E-01
DAV:  17    -0.340146855986E+03   -0.15419E-02   -0.15639E-02 12360   0.304E-01    0.296E-01
DAV:  18    -0.340147714120E+03   -0.85813E-03   -0.98181E-03 12171   0.218E-01    0.293E-01
DAV:  19    -0.340148279957E+03   -0.56584E-03   -0.63068E-03 12414   0.189E-01    0.921E-02
DAV:  20    -0.340148675437E+03   -0.39548E-03   -0.41663E-03 12324   0.119E-01    0.997E-02
DAV:  21    -0.340148940836E+03   -0.26540E-03   -0.26955E-03 12054   0.104E-01    0.843E-02
DAV:  22    -0.340149104758E+03   -0.16392E-03   -0.16846E-03 11019   0.679E-02    0.757E-02
DAV:  23    -0.340149214510E+03   -0.10975E-03   -0.11084E-03  8841   0.601E-02    0.756E-02
DAV:  24    -0.340149288255E+03   -0.73745E-04   -0.70643E-04  7446   0.438E-02    0.821E-02
DAV:  25    -0.340149326097E+03   -0.37843E-04   -0.43432E-04  6645   0.453E-02    0.481E-02
DAV:  26    -0.340149356389E+03   -0.30292E-04   -0.27064E-04  6285   0.325E-02    0.262E-02
DAV:  27    -0.340149374223E+03   -0.17833E-04   -0.17686E-04  5556   0.316E-02    0.245E-02
DAV:  28    -0.340149384544E+03   -0.10321E-04   -0.11946E-04  5277   0.246E-02    0.224E-02
DAV:  29    -0.340149390999E+03   -0.64549E-05   -0.81493E-05  5106   0.246E-02    0.207E-02
DAV:  30    -0.340149394833E+03   -0.38347E-05   -0.51771E-05  4962   0.194E-02
   1 F= -.34014939E+03 E0= -.34014939E+03  d E =-.489472E-34  mag=    14.0000
```

Its density was then held while many empty bands were found on other meshes. ε₂ is the sum of the squared dipoles of all the vertical transitions at each energy, integrated by tetrahedra, and ε₁ follows from it by the Kramers–Kronig relation. This treats electrons and holes as independent, so it has no excitons, no local fields and no transitions that need a phonon. These are the optical run's main settings.

```
ENCUT = 600
NBANDS = 262
ISMEAR = -5
SIGMA = 0.03
ISPIN = 2
LDAU = True
LDAUL = -1 -1 -1 3
LDAUU = 0.0 0.0 0.0 5.3
METAGGA = R2SCAN
LUSE_VDW = True
BPARAM = 11.95
CPARAM = 0.0093
ICHARG = 11
LOPTICS = True
OMEGAMAX = 120
NEDOS = 12001
CSHIFT = 1e-06
```

#### Convergence

On the 2×2×2 mesh VASP's real part begins with the static tensor:

```
  frequency dependent      REAL DIELECTRIC FUNCTION (independent particle, no local field effects) density-density
     E(ev)        X           Y           Z          XY          YZ          ZX
    0.000000    3.592878    3.577689    3.577628    0.025935   -0.022704    0.020518
```

On the 3×3×3 mesh VASP's real part begins with the static tensor:

```
  frequency dependent      REAL DIELECTRIC FUNCTION (independent particle, no local field effects) density-density
     E(ev)        X           Y           Z          XY          YZ          ZX
    0.000000    3.580284    3.560090    3.580878    0.026416   -0.023361    0.019790
```

| Mesh | Distinct points | Bands | Complete to (eV) | Least direct gap (eV) | ε₁(0) along x | Along y | Along z | Mean |
| --- | --- | --- | --- | --- | --- | --- | --- | --- |
| 2×2×2 | 8 | 280 | 24.13 | 2.925 | 3.593 | 3.578 | 3.578 | 3.583 |
| 3×3×3 | 14 | 300 | 25.81 | 2.925 | 3.580 | 3.560 | 3.581 | 3.574 |

A run is complete up to its top band's lowest level, measured from the valence top. VASP rounds the number of bands up to suit its processors, so two meshes can have unlike numbers. The finer mesh is the one used from here on. As a check, the static limit was also summed directly from the dipoles at the mesh's points, as ε = 1 + (8π e²/V) Σ w r²/ΔE, where r² is the squared dipole as a mean over x, y and z, with e² = 14.400 eV Å, V = 594.12 Å³ and w each point's weight with its spins. That gives 3.574, against 3.574 from VASP. Up to 22 eV, where both runs are complete, this sum is 3.512 on the coarser mesh and 3.493 on the finer. The table shows how this sum and the oscillator strengths build up with the transitions' energy.

| Up to (eV) | ε₁(0) so far | Electrons' worth of strength |
| --- | --- | --- |
| 3 | 1.000 | 0.00 |
| 4 | 1.015 | 0.09 |
| 5 | 1.083 | 0.71 |
| 6 | 1.295 | 3.57 |
| 7 | 1.658 | 10.27 |
| 8 | 2.146 | 22.07 |
| 9 | 2.480 | 32.40 |
| 10 | 2.709 | 41.27 |
| 12 | 3.018 | 57.12 |
| 14 | 3.199 | 70.10 |
| 16 | 3.296 | 79.39 |
| 18 | 3.394 | 91.68 |
| 20 | 3.458 | 101.47 |
| 22 | 3.493 | 108.20 |
| 24 | 3.528 | 116.06 |
| 26 | 3.552 | 122.49 |
| 28 | 3.562 | 125.58 |
| 30 | 3.566 | 127.31 |
| all | 3.574 | 131.02 |

A complete set of bands would give about the cell's 162 electrons, so 31 are missing, all in transitions above 25.81 eV. One electron's strength at the energy ΔE adds (4π e² ħ²/mV)/ΔE² = 2.32 eV²/ΔE² to the static permittivity. So the permittivity here is too low, by at most 31 × 2.32/25.81² = 0.11, and by less as far as those transitions lie higher.

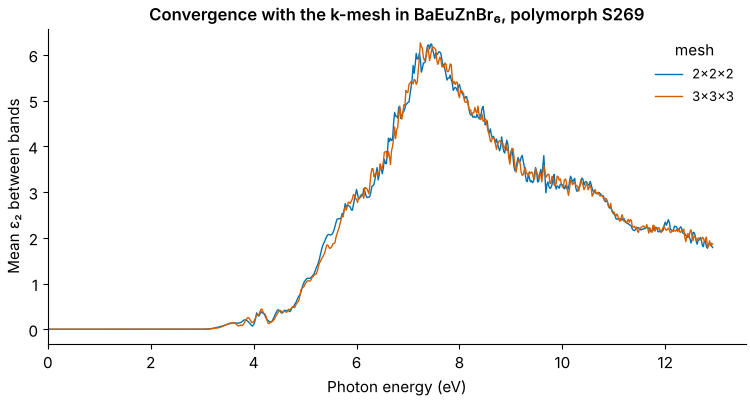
The mean ε₂ of transitions between bands on each k-mesh, as calculated, with no shift and no further smoothing.

#### The gap

The band edges were sought on the finer mesh and in a further run at the held density, at Γ and at the points where the band edges lay without a U. These are VASP's levels in eV round the gap, where the edges and the least direct gap lie.

```
 spin component 1
 k-point     2 :       0.0000    0.0000    0.5000
  band No.  band energies     occupation
     87       1.5145      1.00000
     88       1.5471      1.00000
     89       4.7594      0.00000
     90       5.2590      0.00000
 spin component 1
 k-point     1 :       0.0000    0.0000    0.0000
  band No.  band energies     occupation
     87       1.5189      1.00000
     88       1.5467      1.00000
     89       4.4721      0.00000
     90       5.1230      0.00000
```

So r²SCAN+rVV10+U has the valence top at (0, 0, 0.5), spin 1 and the conduction bottom at Γ, spin 1, and its gap is 4.4721 − 1.5471 = 2.925 eV. The least direct gap is 2.925 eV, at Γ, spin 1.

A semilocal functional tends to make gaps too narrow, so the levels were calculated again in the hybrid HSE06, with no U. A gap needs fewer k-points than a spectrum does. It was run at 500 eV on a 2×2×2 mesh, with the points where the band edges lay without a U added at no weight where the mesh lacks them. r²SCAN+U was run first with the same settings and no rVV10, to give the starting orbitals and a gap to compare with.

```
 spin component 1
 k-point     1 :       0.0000    0.0000    0.0000
  band No.  band energies     occupation
     87       1.5303      1.00000
     88       1.5580      1.00000
     89       4.5446      0.00000
     90       5.1672      0.00000
 k-point     2 :       0.5000    0.0000    0.0000
  band No.  band energies     occupation
     87       1.5255      1.00000
     88       1.5418      1.00000
     89       5.0356      0.00000
     90       5.2925      0.00000
 k-point     3 :       0.0000    0.5000    0.0000
  band No.  band energies     occupation
     87       1.5243      1.00000
     88       1.5413      1.00000
     89       5.0356      0.00000
     90       5.3671      0.00000
 k-point     4 :       0.5000    0.5000    0.0000
  band No.  band energies     occupation
     87       1.5205      1.00000
     88       1.5372      1.00000
     89       5.2971      0.00000
     90       5.5572      0.00000
 k-point     5 :       0.0000    0.0000    0.5000
  band No.  band energies     occupation
     87       1.5259      1.00000
     88       1.5584      1.00000
     89       4.8130      0.00000
     90       5.3076      0.00000
 k-point     6 :       0.5000    0.0000    0.5000
  band No.  band energies     occupation
     87       1.5217      1.00000
     88       1.5410      1.00000
     89       5.2169      0.00000
     90       5.3538      0.00000
 k-point     7 :       0.0000    0.5000    0.5000
  band No.  band energies     occupation
     87       1.5241      1.00000
     88       1.5428      1.00000
     89       5.0673      0.00000
     90       5.4278      0.00000
 k-point     8 :       0.5000    0.5000    0.5000
  band No.  band energies     occupation
     87       1.5181      1.00000
     88       1.5390      1.00000
     89       5.3422      0.00000
     90       5.3752      0.00000
 spin component 2
 k-point     1 :       0.0000    0.0000    0.0000
  band No.  band energies     occupation
     73       0.0312      1.00000
     74       0.1553      1.00000
     75       4.6428      0.00000
     76       5.2582      0.00000
 k-point     2 :       0.5000    0.0000    0.0000
  band No.  band energies     occupation
     73      -0.0654      1.00000
     74       0.1586      1.00000
     75       5.1552      0.00000
     76       5.3936      0.00000
 k-point     3 :       0.0000    0.5000    0.0000
  band No.  band energies     occupation
     73      -0.0474      1.00000
     74       0.0330      1.00000
     75       5.1705      0.00000
     76       5.4231      0.00000
 k-point     4 :       0.5000    0.5000    0.0000
  band No.  band energies     occupation
     73      -0.1395      1.00000
     74      -0.0489      1.00000
     75       5.4350      0.00000
     76       5.7368      0.00000
 k-point     5 :       0.0000    0.0000    0.5000
  band No.  band energies     occupation
     73       0.0431      1.00000
     74       0.1438      1.00000
     75       4.9240      0.00000
     76       5.3663      0.00000
 k-point     6 :       0.5000    0.0000    0.5000
  band No.  band energies     occupation
     73      -0.0683      1.00000
     74       0.1171      1.00000
     75       5.3146      0.00000
     76       5.5054      0.00000
 k-point     7 :       0.0000    0.5000    0.5000
  band No.  band energies     occupation
     73      -0.0537      1.00000
     74      -0.0166      1.00000
     75       5.2074      0.00000
     76       5.5051      0.00000
 k-point     8 :       0.5000    0.5000    0.5000
  band No.  band energies     occupation
     73      -0.1238      1.00000
     74      -0.1076      1.00000
     75       5.4677      0.00000
     76       5.7234      0.00000
```

Its gap is 4.5446 − 1.5584 = 2.986 eV, and its least direct gap among these few points 2.987 eV. The hybrid then took these settings and cycles.

```
ENCUT = 500
NBANDS = 120
ISPIN = 2
GGA = PE
LHFCALC = True
HFSCREEN = 0.20787
PRECFOCK = Fast
```

```
       N       E                     dE             d eps       ncg     rms          rms(c)
DAV:   1    -0.115760052644E+03   -0.11576E+03   -0.44481E+00  5640   0.215E+01    0.544E+00
DAV:   2    -0.115808822853E+03   -0.48770E-01   -0.37055E-01  6600   0.308E+00    0.413E+00
DAV:   3    -0.115808086976E+03    0.73588E-03   -0.32148E-02  6645   0.134E+00    0.297E+00
DAV:   4    -0.115807422952E+03    0.66402E-03   -0.78470E-03  6390   0.648E-01    0.213E+00
DAV:   5    -0.115807208495E+03    0.21446E-03   -0.28790E-03  4845   0.257E-01    0.160E+00
DAV:   6    -0.115807134204E+03    0.74292E-04   -0.13312E-03  4170   0.143E-01    0.121E+00
DAV:   7    -0.115807118196E+03    0.16008E-04   -0.64199E-04  3300   0.149E-01
   1 F= -.11580712E+03 E0= -.11580712E+03  d E =-.197657E-25  mag=    14.0000
```

These are its levels at every point that was run.

```
 spin component 1
 k-point     1 :       0.0000    0.0000    0.0000
  band No.  band energies     occupation
     87       1.7480      1.00000
     88       1.7746      1.00000
     89       4.7477      0.00000
     90       5.4576      0.00000
 k-point     2 :       0.5000    0.0000    0.0000
  band No.  band energies     occupation
     87       1.7438      1.00000
     88       1.7624      1.00000
     89       5.3340      0.00000
     90       5.5856      0.00000
 k-point     3 :       0.0000    0.5000    0.0000
  band No.  band energies     occupation
     87       1.7436      1.00000
     88       1.7607      1.00000
     89       5.3490      0.00000
     90       5.6576      0.00000
 k-point     4 :       0.5000    0.5000    0.0000
  band No.  band energies     occupation
     87       1.7400      1.00000
     88       1.7575      1.00000
     89       5.6048      0.00000
     90       5.8545      0.00000
 k-point     5 :       0.0000    0.0000    0.5000
  band No.  band energies     occupation
     87       1.7441      1.00000
     88       1.7749      1.00000
     89       5.0959      0.00000
     90       5.5761      0.00000
 k-point     6 :       0.5000    0.0000    0.5000
  band No.  band energies     occupation
     87       1.7408      1.00000
     88       1.7616      1.00000
     89       5.5323      0.00000
     90       5.6617      0.00000
 k-point     7 :       0.0000    0.5000    0.5000
  band No.  band energies     occupation
     87       1.7432      1.00000
     88       1.7619      1.00000
     89       5.3800      0.00000
     90       5.7308      0.00000
 k-point     8 :       0.5000    0.5000    0.5000
  band No.  band energies     occupation
     87       1.7381      1.00000
     88       1.7591      1.00000
     89       5.6306      0.00000
     90       5.6676      0.00000
 spin component 2
 k-point     1 :       0.0000    0.0000    0.0000
  band No.  band energies     occupation
     73      -0.4323      1.00000
     74      -0.3100      1.00000
     75       4.8207      0.00000
     76       5.5448      0.00000
 k-point     2 :       0.5000    0.0000    0.0000
  band No.  band energies     occupation
     73      -0.5357      1.00000
     74      -0.3091      1.00000
     75       5.4454      0.00000
     76       5.6771      0.00000
 k-point     3 :       0.0000    0.5000    0.0000
  band No.  band energies     occupation
     73      -0.5173      1.00000
     74      -0.4417      1.00000
     75       5.4680      0.00000
     76       5.7081      0.00000
 k-point     4 :       0.5000    0.5000    0.0000
  band No.  band energies     occupation
     73      -0.6140      1.00000
     74      -0.5272      1.00000
     75       5.7489      0.00000
     76       6.0480      0.00000
 k-point     5 :       0.0000    0.0000    0.5000
  band No.  band energies     occupation
     73      -0.4230      1.00000
     74      -0.3221      1.00000
     75       5.1888      0.00000
     76       5.6296      0.00000
 k-point     6 :       0.5000    0.0000    0.5000
  band No.  band energies     occupation
     73      -0.5529      1.00000
     74      -0.3524      1.00000
     75       5.6306      0.00000
     76       5.8003      0.00000
 k-point     7 :       0.0000    0.5000    0.5000
  band No.  band energies     occupation
     73      -0.5246      1.00000
     74      -0.4858      1.00000
     75       5.5050      0.00000
     76       5.8031      0.00000
 k-point     8 :       0.5000    0.5000    0.5000
  band No.  band energies     occupation
     73      -0.6034      1.00000
     74      -0.5866      1.00000
     75       5.7774      0.00000
     76       5.9899      0.00000
```

The valence top lies at (0, 0, 0.5) in spin 1 and the conduction bottom at Γ in spin 1, so the gap is 4.7477 − 1.7749 = 2.973 eV. Among these points the least direct gap is 2.973 eV, at Γ. At the same settings the hybrid thus changes the gap by -0.013 eV. Those settings, with no rVV10, a lower cutoff and fewer points, take the gap from r²SCAN+rVV10+U's 2.925 to 2.986 eV, which no error bar here covers. Against the gap of the spectrum's own bands, HSE06's lies 2.9728 − 2.9250 = 0.0478 eV higher. Moving all their empty levels up by that puts their least direct gap at 2.925 + 0.048 = 2.97 eV.

U was chosen so that r²SCAN+U gives HSE06's gap in this composition, so the two gaps agree largely by construction.

These are the gaps within each spin, from the levels of those two runs.

| Spin | r²SCAN+U (eV) | HSE06 (eV) | Change |
| --- | --- | --- | --- |
| 1 | 2.986 | 2.973 | -0.013 |
| 2 | 4.484 | 5.130 | +0.646 |

So one shift doesn't suit every transition. The table of error bars also has the values with all of them moved by 0.646 eV, which shows what that could do to the permittivity and index, and doesn't apply to the edge.

For an error bar both were run again on a 2×2×1 mesh. First r²SCAN+U, then HSE06:

```
 spin component 1
 k-point     5 :       0.0000    0.0000    0.5000
  band No.  band energies     occupation
     87       1.5273      1.00000
     88       1.5603      1.00000
     89       4.8132      0.00000
     90       5.3084      0.00000
 spin component 1
 k-point     1 :       0.0000    0.0000    0.0000
  band No.  band energies     occupation
     87       1.5317      1.00000
     88       1.5598      1.00000
     89       4.5451      0.00000
     90       5.1679      0.00000
```

```
 spin component 1
 k-point     5 :       0.0000    0.0000    0.5000
  band No.  band energies     occupation
     87       1.7464      1.00000
     88       1.7778      1.00000
     89       5.0947      0.00000
     90       5.5765      0.00000
 spin component 1
 k-point     1 :       0.0000    0.0000    0.0000
  band No.  band energies     occupation
     87       1.7488      1.00000
     88       1.7762      1.00000
     89       4.7530      0.00000
     90       5.4613      0.00000
```

Here the gaps are 4.5451 − 1.5603 = 2.985 eV and 4.7530 − 1.7778 = 2.975 eV, so the hybrid's change is -0.010 eV. HSE06's gaps on the two meshes differ by |2.9728 − 2.9752| = 0.0024 eV.

Heavy atoms' orbitals make up part of the band edges, so r²SCAN+U was also run with spinors and spin–orbit coupling, self-consistently on a 2×2×1 mesh with the points where the band edges lay without a U added, and with the spins along z. Without the coupling it gave edges that are already printed above. These are the edges with it, where each level holds one electron.

```
 k-point     1 :       0.0000    0.0000    0.0000
  band No.  band energies     occupation
    159       1.6340      1.00000
    160       1.7004      1.00000
    161       1.7294      1.00000
    162       1.7893      1.00000
    163       4.5446      0.00000
    164       4.6430      0.00000
    165       5.1654      0.00000
    166       5.2570      0.00000
```

The gap goes from 4.5451 − 1.5603 = 2.985 eV to 4.5446 − 1.7893 = 2.755 eV, a change of -0.229 eV. Added to HSE06's gap, that gives 2.74 eV. The spectrum below leaves the coupling out.

#### Which transitions are allowed

A transition's oscillator strength along an axis is f = ΔE |r|² / (ħ²/2m), with r the dipole between its two states, read from VASP's file WAVEDER. It is added up over degenerate levels, for one spin. ħ²/2m is 3.810 eV Å². Here and below, physical constants are CODATA's. V1 is the highest filled band and C1 the lowest empty one. Here a transition counts as allowed if f reaches 0.05 along some axis, as forbidden if it stays under 0.001, and as weak in between. These are the lowest at the points of the further run, among those from at most the 11 highest filled bands to at most the 7 lowest empty ones, with r²SCAN+rVV10+U's own energies.

At Γ:

| ΔE (eV) | Spin | From | To | r² along x, y, z (Å²) | f along x | f along y | f along z | Kind |
| --- | --- | --- | --- | --- | --- | --- | --- | --- |
| 2.925 | 1 | V1 (Eu f 96%) | C1 (Zn s 41%, Br s 28% and Br p 19%) | 0.0000, 0.0158, 0.0031 | 0.0000 | 0.0122 | 0.0024 | weak |
| 2.953 | 1 | V2 (Eu f 98%) | C1 (Zn s 41%, Br s 28% and Br p 19%) | 0.0031, 0.0015, 0.0073 | 0.0024 | 0.0012 | 0.0056 | weak |
| 2.974 | 1 | V3 (Eu f 98%) | C1 (Zn s 41%, Br s 28% and Br p 19%) | 0.0085, 0.0015, 0.0296 | 0.0066 | 0.0012 | 0.0231 | weak |
| 2.987 | 1 | V4 (Eu f 99%) | C1 (Zn s 41%, Br s 28% and Br p 19%) | 0.0093, 0.0409, 0.0001 | 0.0073 | 0.0320 | 0.0001 | weak |
| 2.991 | 1 | V5 (Eu f 99%) | C1 (Zn s 41%, Br s 28% and Br p 19%) | 0.0007, 0.0010, 0.0107 | 0.0005 | 0.0008 | 0.0084 | weak |
| 3.000 | 1 | V6 (Eu f 99%) | C1 (Zn s 41%, Br s 28% and Br p 19%) | 0.0003, 0.0007, 0.0029 | 0.0002 | 0.0006 | 0.0023 | weak |
| 3.005 | 1 | V7 (Eu f 99%) | C1 (Zn s 41%, Br s 28% and Br p 19%) | 0.0003, 0.0003, 0.0027 | 0.0002 | 0.0002 | 0.0021 | weak |
| 3.032 | 1 | V8 (Eu f 98%) | C1 (Zn s 41%, Br s 28% and Br p 19%) | 0.0000, 0.0001, 0.0095 | 0.0000 | 0.0001 | 0.0076 | weak |
| 3.042 | 1 | V9 (Eu f 99%) | C1 (Zn s 41%, Br s 28% and Br p 19%) | 0.0000, 0.0001, 0.0011 | 0.0000 | 0.0001 | 0.0009 | forbidden |
| 3.058 | 1 | V10 (Eu f 99%) | C1 (Zn s 41%, Br s 28% and Br p 19%) | 0.0089, 0.0000, 0.0107 | 0.0072 | 0.0000 | 0.0086 | weak |
| 3.073 | 1 | V11 (Eu f 99%) | C1 (Zn s 41%, Br s 28% and Br p 19%) | 0.0031, 0.0003, 0.0000 | 0.0025 | 0.0002 | 0.0000 | weak |
| 3.576 | 1 | V1 (Eu f 96%) | C2 (Zn s 44%, Br p 22% and Eu d 10%) | 0.0031, 0.0013, 0.0009 | 0.0030 | 0.0012 | 0.0009 | weak |

At (0, 0, 0.5):

| ΔE (eV) | Spin | From | To | r² along x, y, z (Å²) | f along x | f along y | f along z | Kind |
| --- | --- | --- | --- | --- | --- | --- | --- | --- |
| 3.212 | 1 | V1 (Eu f 96%) | C1 (Zn s 42%, Br p 26% and Br s 13%) | 0.0005, 0.0021, 0.0025 | 0.0004 | 0.0018 | 0.0021 | weak |
| 3.245 | 1 | V2 (Eu f 98%) | C1 (Zn s 42%, Br p 26% and Br s 13%) | 0.0021, 0.0019, 0.0000 | 0.0018 | 0.0016 | 0.0000 | weak |
| 3.264 | 1 | V3 (Eu f 98%) | C1 (Zn s 42%, Br p 26% and Br s 13%) | 0.0043, 0.0024, 0.0036 | 0.0037 | 0.0021 | 0.0031 | weak |
| 3.275 | 1 | V4 (Eu f 99%) | C1 (Zn s 42%, Br p 26% and Br s 13%) | 0.0052, 0.0291, 0.0003 | 0.0044 | 0.0250 | 0.0003 | weak |
| 3.278 | 1 | V5 (Eu f 99%) | C1 (Zn s 42%, Br p 26% and Br s 13%) | 0.0007, 0.0038, 0.0029 | 0.0006 | 0.0033 | 0.0025 | weak |
| 3.288 | 1 | V6 (Eu f 99%) | C1 (Zn s 42%, Br p 26% and Br s 13%) | 0.0000, 0.0001, 0.0004 | 0.0000 | 0.0001 | 0.0003 | forbidden |
| 3.293 | 1 | V7 (Eu f 99%) | C1 (Zn s 42%, Br p 26% and Br s 13%) | 0.0013, 0.0011, 0.0095 | 0.0011 | 0.0009 | 0.0082 | weak |
| 3.322 | 1 | V8 (Eu f 98%) | C1 (Zn s 42%, Br p 26% and Br s 13%) | 0.0000, 0.0019, 0.0001 | 0.0000 | 0.0017 | 0.0001 | weak |
| 3.329 | 1 | V9 (Eu f 99%) | C1 (Zn s 42%, Br p 26% and Br s 13%) | 0.0005, 0.0003, 0.0011 | 0.0005 | 0.0003 | 0.0010 | forbidden |
| 3.347 | 1 | V10 (Eu f 99%) | C1 (Zn s 42%, Br p 26% and Br s 13%) | 0.0115, 0.0000, 0.0012 | 0.0101 | 0.0000 | 0.0011 | weak |
| 3.360 | 1 | V11 (Eu f 99%) | C1 (Zn s 42%, Br p 26% and Br s 13%) | 0.0027, 0.0004, 0.0006 | 0.0023 | 0.0004 | 0.0005 | weak |
| 3.712 | 1 | V1 (Eu f 96%) | C2 (Zn s 41%, Br p 24% and Br s 12%) | 0.0007, 0.0277, 0.0001 | 0.0006 | 0.0270 | 0.0001 | weak |

The lowest transition, at Γ, goes from Eu f 96% to Zn s 41%, Br s 28% and Br p 19%. It is weak, with f = 0.012 along y. None of the transitions listed is allowed.

#### The spectrum

These are rows of VASP's imaginary part, every 0.1 eV and then every 0.5, on the 3×3×3 mesh, from just under the gap, before any shift.

```
  frequency dependent IMAGINARY DIELECTRIC FUNCTION (independent particle, no local field effects) density-density
     E(ev)      X         Y         Z        XY        YZ        ZX
    2.700000    0.000000    0.000000    0.000000    0.000000    0.000000    0.000000
    2.800000    0.000000    0.000000    0.000000    0.000000    0.000000    0.000000
    2.900000    0.000000    0.000000    0.000000    0.000000    0.000000    0.000000
    3.000000    0.000101    0.000288    0.000338   -0.000021    0.000113   -0.000022
    3.100000    0.001869    0.003803    0.004154    0.000344    0.000828   -0.000416
    3.200000    0.008430    0.013191    0.014685    0.001395    0.002536   -0.001601
    3.300000    0.023669    0.032746    0.033983    0.003876    0.005498   -0.004158
    3.400000    0.054952    0.066871    0.072874    0.007584    0.009185   -0.006408
    3.500000    0.107274    0.115449    0.122332    0.015689    0.006282   -0.016312
    3.600000    0.141460    0.133225    0.136279    0.007689    0.007177   -0.009851
    3.700000    0.081027    0.062477    0.067108    0.008147    0.001745   -0.004920
    3.800000    0.083752    0.104963    0.123914   -0.001923    0.006998    0.002787
    3.900000    0.234924    0.263491    0.286883    0.030499   -0.018448   -0.015709
    4.000000    0.153326    0.174721    0.163916   -0.034841   -0.013780   -0.000878
    4.100000    0.303685    0.287232    0.314826   -0.006405   -0.017321   -0.035012
    4.200000    0.371823    0.321231    0.308227   -0.021930    0.016309   -0.019995
    4.300000    0.125763    0.128180    0.113803   -0.003293   -0.008761    0.008853
    4.400000    0.210140    0.206864    0.228653    0.011965   -0.006061   -0.002286
    4.500000    0.420900    0.373831    0.422051    0.023809    0.016758   -0.021679
    4.600000    0.417112    0.387354    0.364712   -0.025369    0.045846   -0.007848
    4.700000    0.493398    0.368876    0.409408   -0.075699    0.067097   -0.006605
    4.800000    0.443678    0.501214    0.469754   -0.045139    0.032989    0.012315
    4.900000    0.733435    0.730365    0.777642   -0.044593    0.065611   -0.011162
    5.000000    0.872803    0.922865    1.177338   -0.046767    0.106443   -0.029207
    5.100000    0.875143    0.942904    1.333386    0.002046    0.076412   -0.048201
    5.200000    1.036558    1.039631    1.497365    0.078398   -0.007293   -0.020352
    5.300000    1.450709    1.238637    1.764537    0.203170   -0.083485   -0.010373
    5.400000    1.759844    1.499160    1.988330    0.267372   -0.108822    0.023206
    5.500000    1.636421    1.548843    2.159215    0.274410   -0.128076    0.027418
    5.600000    1.838386    1.701183    2.531507    0.127152   -0.149144    0.001213
    5.700000    2.182047    2.127818    2.844415    0.041814   -0.098810    0.123938
    5.800000    2.590587    2.136099    3.026413    0.058933   -0.001090    0.201117
    5.900000    3.024681    2.461452    2.892084   -0.037523   -0.064045    0.153702
    6.000000    3.044105    2.581187    2.998419   -0.016649    0.045133   -0.009343
    6.100000    3.173175    2.816657    2.712106   -0.029080    0.122639   -0.072119
    6.200000    2.998257    3.071501    3.176565   -0.168714    0.037970    0.057959
    6.300000    3.328798    3.385639    3.808873   -0.031438   -0.022367   -0.005481
    6.400000    3.378946    3.372378    3.625526   -0.008206    0.115968   -0.039734
    6.500000    3.736327    3.433062    3.440956   -0.118169    0.017048   -0.041910
    6.600000    3.659391    4.031430    3.473467   -0.105269    0.026516    0.152185
    6.700000    4.082295    4.162077    3.759146   -0.145227   -0.049384   -0.023821
    6.800000    4.463212    4.246583    4.344744   -0.188402   -0.051715   -0.026262
    6.900000    4.891694    4.369933    4.808881   -0.087408   -0.005347   -0.157072
    7.000000    5.201873    5.072337    5.172168    0.029404   -0.052914   -0.287742
    7.100000    5.467262    5.112573    5.370836    0.276832   -0.037005    0.016968
    7.200000    5.698006    5.684263    5.617500    0.551372   -0.282447    0.118330
    7.300000    5.953864    6.194907    5.498883    0.751500   -0.393997    0.319430
    7.400000    6.468851    6.258469    5.624817    0.419103   -0.282185    0.712427
    7.500000    6.516965    6.263608    5.801816    0.690055   -0.344211    0.307310
    7.600000    5.883742    5.905877    5.723736    0.471128   -0.308929   -0.008259
    7.700000    5.550891    5.818875    5.702979    0.466587   -0.406329   -0.080649
    7.800000    5.630311    5.881368    5.279798    0.617620   -0.184181    0.153464
    7.900000    5.618022    5.726122    4.956188    0.384713   -0.043899    0.303086
    8.000000    5.170999    5.207341    4.810565    0.125976   -0.246566    0.185806
    8.100000    5.052371    5.184317    4.632578   -0.047785   -0.269290    0.133221
    8.200000    4.957171    4.658570    4.647236   -0.213284   -0.273555    0.223989
    8.300000    4.777013    4.948339    4.905927   -0.176976   -0.484315    0.105787
    8.400000    4.556415    4.816245    4.330824   -0.104984   -0.185086    0.129578
    8.500000    4.528539    4.796899    4.415506    0.015273   -0.144209    0.078745
    8.600000    4.221186    4.198162    3.858711   -0.154628   -0.047493    0.193240
    8.700000    4.084471    4.140058    3.948722    0.081643   -0.297265    0.279813
    8.800000    4.361463    4.141954    3.812481   -0.062634   -0.304891    0.217559
    8.900000    4.134619    4.255555    3.859363   -0.145129   -0.438385    0.399571
    9.000000    3.931837    3.883864    3.645506   -0.117079   -0.237649    0.170981
    9.100000    3.590295    3.510663    3.182857   -0.082626   -0.172229    0.128379
    9.200000    3.480841    3.466234    3.330677   -0.023526    0.010495   -0.102000
    9.300000    3.561531    3.379847    3.210266   -0.115890   -0.067783    0.091769
    9.400000    3.562999    3.406599    3.434807    0.080563    0.070202    0.168617
    9.500000    3.349200    3.616148    3.329778    0.142055    0.171937    0.046524
    9.600000    3.286320    3.228934    3.121770    0.011208    0.044694    0.187997
    9.700000    3.256289    3.405458    3.441014    0.108030    0.109298    0.083751
    9.800000    3.353818    3.380818    3.286130    0.205088   -0.020419    0.223279
    9.900000    3.422282    3.405270    3.555901   -0.048819    0.126590    0.199218
   10.000000    3.091450    3.331799    2.892186    0.130014    0.090677   -0.011966
   10.100000    2.929300    3.219321    2.887674    0.056123    0.025223    0.005882
   10.200000    3.188093    3.226938    3.051340   -0.017266    0.024341   -0.016090
   10.300000    3.056365    3.204088    3.142003   -0.024348   -0.004469   -0.017853
   10.400000    3.331001    3.179027    3.148015    0.042308    0.016046   -0.145107
   10.500000    3.080776    2.966254    3.036134    0.098952    0.098475    0.035768
   10.600000    3.019182    2.960149    2.857922   -0.085218    0.013661    0.036322
   10.700000    2.961213    2.890478    3.074053   -0.037628    0.041033    0.038074
   10.800000    2.885531    2.725495    2.945325   -0.157248    0.149788   -0.038927
   10.900000    2.733910    2.550895    2.746155   -0.137503   -0.004231   -0.098153
   11.000000    2.456267    2.537649    2.711190   -0.139426   -0.000447   -0.072198
   11.100000    2.342085    2.407240    2.380889   -0.153134    0.036906   -0.100146
   11.200000    2.375108    2.214349    2.441846   -0.128245    0.076197   -0.055525
   11.300000    2.386239    2.171373    2.424491   -0.146131    0.118963   -0.080829
   11.400000    2.434113    2.161242    2.174661   -0.076449    0.130570   -0.088880
   11.500000    2.403635    2.067060    2.200734   -0.089048    0.178146   -0.122195
   11.600000    2.268881    2.150291    2.245468   -0.142817    0.082906   -0.070993
   11.700000    2.195397    2.238513    2.273944   -0.222305    0.033443   -0.103781
   11.800000    2.026945    2.057281    2.239782   -0.130779    0.090286   -0.100513
   11.900000    2.012493    2.098047    2.338839   -0.130005    0.023042   -0.025382
   12.000000    2.082934    2.099129    2.365344   -0.045727    0.084008   -0.046469
   12.100000    2.059724    2.072098    2.107975   -0.076992    0.193700   -0.007862
   12.200000    2.040130    2.220799    2.122228   -0.177755    0.107639   -0.086821
   12.300000    2.030449    2.158372    2.164714   -0.117334    0.154430   -0.087689
   12.400000    1.911812    1.803195    1.959709   -0.046277    0.058542   -0.063958
   12.500000    2.100502    2.197306    2.223871   -0.080949   -0.017419   -0.085138
   12.600000    1.923469    1.898003    2.053441   -0.049333    0.039360   -0.040633
   12.700000    1.966336    1.887649    1.931446    0.002079    0.017026    0.052158
   12.800000    1.995806    2.080953    2.134713   -0.114998   -0.024973    0.068103
   12.900000    1.841707    2.000602    1.911316   -0.020275   -0.000700   -0.000863
   13.000000    1.912763    2.035986    1.937786   -0.014504   -0.055419    0.023955
   13.500000    1.558532    1.652432    1.591543    0.071328    0.099753    0.000970
   14.000000    1.411569    1.410685    1.414562    0.029110   -0.042448   -0.010028
   14.500000    1.281632    1.306412    1.187844    0.017044    0.007147   -0.047192
   15.000000    1.044929    1.115396    1.160454    0.043802   -0.045503   -0.024337
   15.500000    0.955624    0.982435    1.160259   -0.001403    0.002368   -0.048703
   16.000000    0.897921    0.888031    0.984218    0.007047   -0.039119   -0.046377
   16.500000    0.971521    0.873310    1.228287   -0.019641    0.066316   -0.060497
   17.000000    1.422284    1.289611    1.618644   -0.023278    0.003714    0.011467
   17.500000    1.718432    1.547519    1.405490   -0.085591    0.056597   -0.019732
   18.000000    1.564827    1.594561    1.384012    0.008202   -0.037580    0.017586
   18.500000    1.118394    1.130750    1.062523   -0.009090    0.005611    0.000542
   19.000000    0.869846    0.799637    0.947029   -0.035584   -0.026671   -0.019637
   19.500000    0.758077    0.727383    0.741066   -0.030608   -0.025117    0.060296
   20.000000    0.613458    0.604108    0.637964    0.009652   -0.003509   -0.018860
   20.500000    0.551962    0.594853    0.589710    0.001934    0.004612   -0.010755
   21.000000    0.617190    0.612530    0.591121    0.007084   -0.000279   -0.009047
   21.500000    0.688387    0.684458    0.644423   -0.009300    0.016943   -0.010205
   22.000000    0.568387    0.562877    0.564881   -0.008925    0.055364    0.022677
   22.500000    0.609493    0.559613    0.555923    0.012848   -0.040065    0.014872
   23.000000    0.615781    0.564092    0.548902   -0.017841   -0.005620   -0.014916
   23.500000    0.520311    0.501562    0.559596   -0.031925   -0.001468   -0.005602
   24.000000    0.576572    0.621143    0.664178    0.001194   -0.003753    0.092724
   24.500000    0.643322    0.546493    0.647297   -0.064500    0.032034   -0.036355
```

Every transition under 30 eV was moved up by the 0.048 eV that brings the gap to HSE06's, with its dipole kept, and ε₁ was found again. That takes the mean static permittivity from 3.57 to 3.56, with principal values from 3.51 to 3.59.

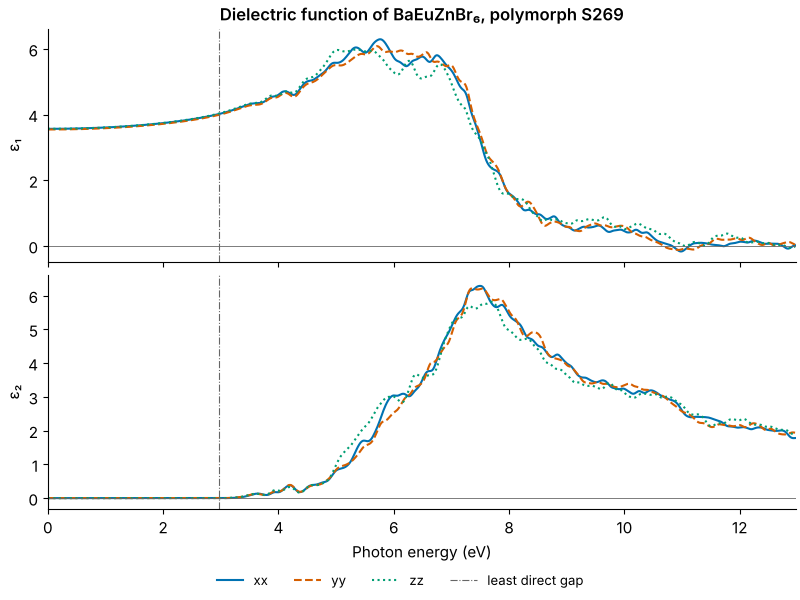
The real (top) and imaginary (bottom) diagonal parts of the dielectric tensor from independent transitions in r²SCAN+rVV10+U, moved up by 0.05 eV to HSE06's gap, smoothed by 0.05 eV.

The table gives the tensor that results, in the axes above, each value as a mean over 0.02 eV. The complex index is n + ik = √ε, the absorption coefficient is α = 4πk/λ, and the reflectance face on is |(√ε − 1)/(√ε + 1)|². In the table n, k and α are those of the mean of the tensor's diagonal, and R is the mean over its three principal polarisations.

| Energy (eV) | ε₁ xx | ε₁ yy | ε₁ zz | ε₁ xy | ε₁ xz | ε₁ yz | ε₂ xx | ε₂ yy | ε₂ zz | ε₂ xy | ε₂ xz | ε₂ yz | n | k | α (1/µm) | R (%) |
| --- | --- | --- | --- | --- | --- | --- | --- | --- | --- | --- | --- | --- | --- | --- | --- | --- |
| 0.0 | 3.57 | 3.55 | 3.57 | 0.03 | 0.02 | -0.02 | 0.00 | 0.00 | 0.00 | 0.00 | 0.00 | 0.00 | 1.887 | 0.000 | 0.00 | 9.4 |
| 0.5 | 3.58 | 3.56 | 3.58 | 0.03 | 0.02 | -0.02 | 0.00 | 0.00 | 0.00 | 0.00 | 0.00 | 0.00 | 1.889 | 0.000 | 0.00 | 9.5 |
| 1.0 | 3.61 | 3.59 | 3.61 | 0.03 | 0.02 | -0.02 | 0.00 | 0.00 | 0.00 | 0.00 | 0.00 | 0.00 | 1.897 | 0.000 | 0.00 | 9.6 |
| 1.5 | 3.66 | 3.64 | 3.66 | 0.03 | 0.02 | -0.02 | 0.00 | 0.00 | 0.00 | 0.00 | 0.00 | 0.00 | 1.911 | 0.000 | 0.00 | 9.8 |
| 2.0 | 3.74 | 3.72 | 3.74 | 0.03 | 0.02 | -0.02 | 0.00 | 0.00 | 0.00 | 0.00 | 0.00 | 0.00 | 1.932 | 0.000 | 0.00 | 10.1 |
| 2.1 | 3.76 | 3.74 | 3.77 | 0.03 | 0.02 | -0.02 | 0.00 | 0.00 | 0.00 | 0.00 | 0.00 | 0.00 | 1.938 | 0.000 | 0.00 | 10.2 |
| 2.2 | 3.78 | 3.76 | 3.79 | 0.03 | 0.02 | -0.03 | 0.00 | 0.00 | 0.00 | 0.00 | 0.00 | 0.00 | 1.943 | 0.000 | 0.00 | 10.3 |
| 2.3 | 3.81 | 3.78 | 3.81 | 0.03 | 0.02 | -0.03 | 0.00 | 0.00 | 0.00 | 0.00 | 0.00 | 0.00 | 1.949 | 0.000 | 0.00 | 10.4 |
| 2.4 | 3.83 | 3.81 | 3.84 | 0.03 | 0.02 | -0.03 | 0.00 | 0.00 | 0.00 | 0.00 | 0.00 | 0.00 | 1.956 | 0.000 | 0.00 | 10.5 |
| 2.5 | 3.86 | 3.83 | 3.87 | 0.03 | 0.02 | -0.03 | 0.00 | 0.00 | 0.00 | 0.00 | 0.00 | 0.00 | 1.963 | 0.000 | 0.00 | 10.6 |
| 2.6 | 3.89 | 3.86 | 3.90 | 0.03 | 0.02 | -0.03 | 0.00 | 0.00 | 0.00 | 0.00 | 0.00 | 0.00 | 1.970 | 0.000 | 0.00 | 10.7 |
| 2.7 | 3.92 | 3.89 | 3.93 | 0.03 | 0.02 | -0.03 | 0.00 | 0.00 | 0.00 | 0.00 | 0.00 | 0.00 | 1.978 | 0.000 | 0.00 | 10.8 |
| 2.8 | 3.95 | 3.93 | 3.96 | 0.03 | 0.02 | -0.03 | 0.00 | 0.00 | 0.00 | 0.00 | 0.00 | 0.00 | 1.987 | 0.000 | 0.00 | 10.9 |
| 2.9 | 3.99 | 3.96 | 4.00 | 0.03 | 0.02 | -0.03 | 0.00 | 0.00 | 0.00 | 0.00 | 0.00 | 0.00 | 1.996 | 0.000 | 0.00 | 11.1 |
| 3.0 | 4.03 | 4.00 | 4.05 | 0.03 | 0.02 | -0.03 | 0.00 | 0.00 | 0.00 | 0.00 | 0.00 | 0.00 | 2.007 | 0.000 | 0.00 | 11.2 |
| 3.1 | 4.08 | 4.05 | 4.10 | 0.04 | 0.02 | -0.02 | 0.00 | 0.00 | 0.00 | 0.00 | 0.00 | 0.00 | 2.019 | 0.000 | 0.01 | 11.4 |
| 3.2 | 4.13 | 4.11 | 4.15 | 0.04 | 0.02 | -0.02 | 0.00 | 0.01 | 0.01 | 0.00 | 0.00 | 0.00 | 2.033 | 0.002 | 0.06 | 11.6 |
| 3.3 | 4.19 | 4.17 | 4.22 | 0.04 | 0.02 | -0.02 | 0.02 | 0.02 | 0.02 | 0.00 | 0.00 | 0.00 | 2.048 | 0.005 | 0.17 | 11.8 |
| 3.4 | 4.26 | 4.23 | 4.28 | 0.04 | 0.02 | -0.02 | 0.04 | 0.05 | 0.05 | 0.01 | -0.01 | 0.01 | 2.064 | 0.011 | 0.36 | 12.1 |
| 3.5 | 4.32 | 4.28 | 4.34 | 0.04 | 0.02 | -0.03 | 0.08 | 0.10 | 0.10 | 0.01 | -0.01 | 0.01 | 2.077 | 0.023 | 0.80 | 12.3 |
| 3.6 | 4.34 | 4.30 | 4.35 | 0.03 | 0.03 | -0.03 | 0.14 | 0.14 | 0.13 | 0.01 | -0.01 | 0.01 | 2.082 | 0.033 | 1.19 | 12.3 |
| 3.7 | 4.34 | 4.30 | 4.37 | 0.03 | 0.03 | -0.03 | 0.14 | 0.11 | 0.11 | 0.00 | -0.01 | 0.00 | 2.083 | 0.028 | 1.06 | 12.3 |
| 3.8 | 4.44 | 4.43 | 4.51 | 0.03 | 0.04 | -0.03 | 0.09 | 0.09 | 0.09 | 0.00 | 0.01 | 0.01 | 2.111 | 0.022 | 0.83 | 12.8 |
| 3.9 | 4.58 | 4.54 | 4.62 | 0.04 | 0.02 | -0.05 | 0.18 | 0.20 | 0.24 | 0.00 | 0.00 | 0.00 | 2.140 | 0.048 | 1.90 | 13.2 |
| 4.0 | 4.56 | 4.51 | 4.54 | -0.01 | 0.04 | -0.03 | 0.13 | 0.16 | 0.21 | 0.03 | -0.03 | -0.03 | 2.130 | 0.039 | 1.58 | 13.0 |
| 4.1 | 4.73 | 4.69 | 4.73 | 0.06 | 0.00 | -0.02 | 0.32 | 0.30 | 0.25 | -0.05 | 0.01 | 0.02 | 2.173 | 0.067 | 2.77 | 13.7 |
| 4.2 | 4.66 | 4.60 | 4.66 | 0.05 | 0.05 | -0.01 | 0.44 | 0.50 | 0.36 | -0.02 | -0.01 | 0.03 | 2.157 | 0.101 | 4.31 | 13.5 |
| 4.3 | 4.55 | 4.49 | 4.63 | 0.07 | 0.06 | -0.04 | 0.23 | 0.26 | 0.22 | -0.01 | 0.00 | 0.00 | 2.136 | 0.055 | 2.41 | 13.1 |
| 4.4 | 4.85 | 4.78 | 4.95 | 0.06 | 0.03 | -0.02 | 0.17 | 0.18 | 0.14 | 0.01 | 0.02 | 0.00 | 2.205 | 0.037 | 1.66 | 14.1 |
| 4.5 | 5.05 | 4.96 | 5.12 | 0.05 | 0.03 | 0.00 | 0.33 | 0.32 | 0.32 | 0.02 | 0.00 | 0.02 | 2.247 | 0.073 | 3.31 | 14.8 |
| 4.6 | 5.04 | 4.97 | 5.12 | 0.01 | 0.05 | 0.00 | 0.37 | 0.38 | 0.39 | 0.00 | -0.02 | 0.03 | 2.247 | 0.084 | 3.92 | 14.8 |
| 4.7 | 5.20 | 5.10 | 5.30 | 0.01 | 0.03 | -0.01 | 0.38 | 0.40 | 0.37 | -0.05 | 0.00 | 0.04 | 2.282 | 0.084 | 3.98 | 15.3 |
| 4.8 | 5.28 | 5.29 | 5.49 | 0.08 | 0.05 | -0.05 | 0.48 | 0.50 | 0.48 | -0.07 | -0.01 | 0.07 | 2.316 | 0.105 | 5.09 | 15.8 |
| 4.9 | 5.52 | 5.43 | 5.79 | 0.10 | 0.02 | -0.04 | 0.57 | 0.60 | 0.59 | -0.05 | 0.01 | 0.05 | 2.366 | 0.124 | 6.17 | 16.6 |
| 5.0 | 5.52 | 5.51 | 5.99 | 0.16 | 0.01 | -0.06 | 0.85 | 0.88 | 0.99 | -0.09 | -0.02 | 0.09 | 2.389 | 0.190 | 9.61 | 17.1 |
| 5.1 | 5.60 | 5.48 | 5.91 | 0.20 | 0.04 | -0.13 | 0.89 | 0.97 | 1.32 | -0.02 | -0.04 | 0.09 | 2.390 | 0.222 | 11.46 | 17.2 |
| 5.2 | 5.80 | 5.60 | 5.91 | 0.23 | 0.08 | -0.18 | 0.96 | 1.01 | 1.48 | 0.05 | -0.01 | 0.06 | 2.414 | 0.238 | 12.57 | 17.6 |
| 5.3 | 6.07 | 5.75 | 6.02 | 0.24 | 0.11 | -0.23 | 1.21 | 1.13 | 1.67 | 0.11 | 0.01 | 0.00 | 2.454 | 0.273 | 14.65 | 18.2 |
| 5.4 | 6.03 | 5.83 | 5.98 | 0.18 | 0.10 | -0.16 | 1.60 | 1.30 | 1.91 | 0.26 | -0.02 | -0.14 | 2.460 | 0.326 | 17.84 | 18.5 |
| 5.5 | 5.81 | 5.79 | 5.85 | 0.03 | 0.08 | -0.11 | 1.72 | 1.60 | 2.13 | 0.31 | 0.03 | -0.13 | 2.440 | 0.372 | 20.75 | 18.5 |
| 5.6 | 6.04 | 5.89 | 5.93 | -0.11 | 0.08 | -0.07 | 1.68 | 1.62 | 2.31 | 0.25 | 0.00 | -0.06 | 2.469 | 0.379 | 21.50 | 19.0 |
| 5.7 | 6.25 | 6.14 | 5.89 | -0.11 | 0.17 | -0.03 | 2.06 | 1.91 | 2.61 | 0.10 | 0.00 | -0.06 | 2.507 | 0.437 | 25.25 | 19.7 |
| 5.8 | 6.37 | 5.93 | 5.72 | -0.11 | 0.11 | 0.02 | 2.55 | 2.35 | 2.76 | -0.01 | 0.23 | -0.16 | 2.504 | 0.510 | 29.95 | 20.1 |
| 5.9 | 6.04 | 5.95 | 5.37 | -0.07 | -0.03 | -0.03 | 2.93 | 2.34 | 3.05 | -0.04 | 0.09 | -0.06 | 2.471 | 0.562 | 33.58 | 20.1 |
| 6.0 | 5.69 | 5.85 | 5.29 | -0.02 | -0.07 | 0.06 | 3.12 | 2.55 | 3.13 | 0.02 | -0.04 | -0.04 | 2.443 | 0.600 | 36.52 | 20.0 |
| 6.1 | 5.66 | 5.97 | 5.19 | 0.00 | -0.02 | 0.04 | 3.05 | 2.70 | 2.89 | -0.08 | 0.09 | 0.15 | 2.440 | 0.589 | 36.44 | 19.9 |
| 6.2 | 5.47 | 5.96 | 5.63 | 0.02 | 0.05 | -0.06 | 3.11 | 3.06 | 2.85 | -0.13 | 0.07 | 0.03 | 2.462 | 0.611 | 38.37 | 20.3 |
| 6.3 | 5.69 | 5.96 | 5.78 | 0.10 | -0.04 | -0.09 | 2.88 | 3.02 | 3.34 | 0.02 | 0.04 | 0.01 | 2.488 | 0.619 | 39.51 | 20.7 |
| 6.4 | 5.66 | 5.69 | 5.17 | 0.01 | 0.06 | -0.09 | 3.17 | 3.28 | 3.66 | 0.13 | -0.05 | 0.11 | 2.445 | 0.689 | 44.68 | 20.8 |
| 6.5 | 5.87 | 5.81 | 5.10 | -0.03 | 0.04 | -0.19 | 3.53 | 3.51 | 3.60 | -0.03 | -0.01 | 0.12 | 2.471 | 0.717 | 47.27 | 21.3 |
| 6.6 | 5.52 | 6.03 | 5.14 | 0.02 | 0.13 | -0.09 | 3.84 | 3.98 | 3.79 | -0.17 | 0.05 | -0.02 | 2.484 | 0.780 | 52.17 | 22.0 |
| 6.7 | 5.79 | 5.42 | 5.29 | 0.12 | -0.08 | -0.19 | 3.64 | 3.83 | 3.54 | -0.11 | 0.20 | 0.07 | 2.460 | 0.746 | 50.64 | 21.5 |
| 6.8 | 5.66 | 5.48 | 5.54 | 0.20 | -0.04 | -0.13 | 4.38 | 4.24 | 4.18 | -0.14 | -0.09 | -0.04 | 2.507 | 0.851 | 58.65 | 23.0 |
| 6.9 | 5.37 | 5.32 | 5.23 | 0.29 | -0.03 | -0.15 | 4.77 | 4.60 | 4.84 | -0.14 | -0.22 | -0.06 | 2.492 | 0.951 | 66.50 | 23.9 |
| 7.0 | 5.37 | 5.68 | 4.99 | 0.43 | 0.07 | -0.17 | 5.11 | 4.90 | 5.26 | -0.15 | -0.24 | -0.02 | 2.523 | 1.008 | 71.55 | 24.9 |
| 7.1 | 5.01 | 5.10 | 4.48 | 0.62 | 0.43 | -0.25 | 5.47 | 5.49 | 5.25 | -0.01 | -0.11 | -0.04 | 2.463 | 1.097 | 78.92 | 25.4 |
| 7.2 | 4.67 | 4.92 | 4.19 | 0.64 | 0.44 | -0.43 | 5.53 | 5.44 | 5.19 | 0.31 | -0.06 | -0.20 | 2.415 | 1.115 | 81.40 | 25.2 |
| 7.3 | 4.33 | 4.64 | 3.77 | 0.42 | 0.44 | -0.33 | 6.47 | 6.37 | 5.80 | 0.67 | 0.33 | -0.40 | 2.426 | 1.281 | 94.74 | 27.4 |
| 7.4 | 3.98 | 3.92 | 3.47 | -0.03 | 0.32 | -0.03 | 6.15 | 6.12 | 5.63 | 0.53 | 0.43 | -0.46 | 2.330 | 1.280 | 96.03 | 26.7 |
| 7.5 | 3.33 | 3.49 | 3.35 | 0.24 | -0.13 | -0.13 | 6.23 | 6.19 | 5.76 | 0.45 | 0.39 | -0.24 | 2.273 | 1.333 | 101.34 | 27.2 |
| 7.6 | 2.49 | 2.74 | 2.72 | -0.13 | -0.26 | 0.01 | 6.06 | 6.17 | 5.69 | 0.71 | 0.22 | -0.28 | 2.143 | 1.394 | 107.35 | 27.4 |
| 7.7 | 2.33 | 2.58 | 2.31 | -0.13 | -0.08 | -0.09 | 5.72 | 5.82 | 5.85 | 0.50 | -0.09 | -0.30 | 2.084 | 1.391 | 108.53 | 27.1 |
| 7.8 | 2.25 | 2.36 | 1.74 | -0.17 | 0.17 | 0.18 | 5.60 | 5.80 | 5.68 | 0.56 | 0.05 | -0.44 | 2.023 | 1.407 | 111.23 | 27.2 |
| 7.9 | 1.80 | 1.75 | 1.46 | -0.53 | 0.13 | 0.10 | 5.85 | 5.83 | 5.13 | 0.69 | 0.29 | -0.10 | 1.938 | 1.445 | 115.74 | 27.7 |
| 8.0 | 1.53 | 1.51 | 1.60 | -0.64 | -0.07 | -0.06 | 5.47 | 5.63 | 5.08 | 0.25 | 0.27 | -0.11 | 1.892 | 1.426 | 115.61 | 27.3 |
| 8.1 | 1.45 | 1.48 | 1.41 | -0.51 | -0.07 | -0.07 | 5.31 | 5.44 | 4.84 | 0.03 | 0.18 | -0.29 | 1.849 | 1.405 | 115.36 | 26.8 |
| 8.2 | 1.23 | 1.14 | 1.47 | -0.45 | 0.04 | 0.03 | 5.27 | 5.00 | 4.70 | -0.12 | 0.04 | -0.35 | 1.793 | 1.391 | 115.65 | 26.4 |
| 8.3 | 1.10 | 1.38 | 1.34 | -0.19 | -0.07 | 0.01 | 4.68 | 4.74 | 4.71 | -0.16 | 0.09 | -0.28 | 1.754 | 1.343 | 112.95 | 25.3 |
| 8.4 | 1.11 | 1.30 | 0.97 | -0.12 | 0.00 | 0.27 | 4.80 | 5.03 | 4.63 | 0.01 | 0.23 | -0.31 | 1.743 | 1.382 | 117.70 | 26.1 |
| 8.5 | 0.93 | 0.94 | 0.91 | -0.09 | -0.02 | 0.15 | 4.43 | 4.93 | 4.46 | 0.04 | 0.10 | -0.13 | 1.677 | 1.374 | 118.33 | 25.9 |
| 8.6 | 0.83 | 0.51 | 0.65 | -0.29 | 0.10 | 0.16 | 4.50 | 4.52 | 4.06 | -0.02 | 0.18 | -0.16 | 1.593 | 1.368 | 119.24 | 25.9 |
| 8.7 | 0.85 | 0.75 | 0.86 | -0.07 | 0.05 | 0.01 | 4.22 | 4.26 | 4.09 | 0.03 | 0.24 | -0.17 | 1.595 | 1.314 | 115.85 | 24.6 |
| 8.8 | 1.04 | 0.80 | 0.82 | -0.25 | -0.09 | 0.10 | 4.27 | 4.16 | 3.80 | -0.08 | 0.23 | -0.23 | 1.590 | 1.282 | 114.36 | 23.8 |
| 8.9 | 0.57 | 0.69 | 0.77 | -0.20 | -0.04 | 0.12 | 4.11 | 4.05 | 3.84 | -0.07 | 0.18 | -0.31 | 1.539 | 1.300 | 117.25 | 24.3 |
| 9.0 | 0.47 | 0.45 | 0.64 | -0.13 | -0.22 | 0.33 | 3.99 | 3.89 | 3.60 | -0.11 | 0.33 | -0.24 | 1.480 | 1.292 | 117.90 | 24.3 |
| 9.1 | 0.39 | 0.39 | 0.49 | 0.00 | -0.22 | 0.31 | 3.98 | 4.03 | 3.50 | -0.15 | 0.10 | -0.18 | 1.464 | 1.310 | 120.85 | 24.8 |
| 9.2 | 0.55 | 0.49 | 0.83 | -0.05 | -0.27 | 0.40 | 3.65 | 3.80 | 3.59 | 0.05 | -0.01 | -0.07 | 1.476 | 1.247 | 116.25 | 23.4 |
| 9.3 | 0.70 | 0.62 | 0.81 | -0.06 | -0.09 | 0.27 | 3.56 | 3.41 | 3.35 | -0.10 | 0.01 | 0.02 | 1.453 | 1.184 | 111.59 | 21.7 |
| 9.4 | 0.59 | 0.63 | 0.88 | 0.07 | -0.06 | 0.32 | 3.44 | 3.40 | 3.38 | -0.07 | 0.16 | 0.01 | 1.446 | 1.179 | 112.28 | 21.6 |
| 9.5 | 0.59 | 0.77 | 0.83 | 0.05 | -0.17 | 0.24 | 3.35 | 3.33 | 3.18 | 0.05 | 0.08 | 0.10 | 1.431 | 1.149 | 110.63 | 20.9 |
| 9.6 | 0.62 | 0.62 | 0.82 | 0.00 | -0.05 | 0.13 | 3.58 | 3.33 | 3.10 | 0.14 | 0.03 | 0.08 | 1.431 | 1.167 | 113.51 | 21.3 |
| 9.7 | 0.34 | 0.58 | 0.83 | 0.03 | -0.12 | 0.16 | 3.56 | 3.47 | 3.47 | 0.16 | 0.13 | 0.02 | 1.438 | 1.218 | 119.73 | 22.6 |
| 9.8 | 0.47 | 0.51 | 0.45 | -0.13 | -0.12 | 0.04 | 3.22 | 3.23 | 3.34 | 0.21 | 0.11 | 0.08 | 1.373 | 1.188 | 118.01 | 22.0 |
| 9.9 | 0.42 | 0.59 | 0.64 | -0.21 | -0.27 | 0.19 | 3.13 | 3.19 | 3.11 | 0.01 | 0.18 | 0.01 | 1.369 | 1.149 | 115.32 | 21.2 |
| 10.0 | 0.39 | 0.59 | 0.46 | -0.09 | -0.29 | 0.11 | 3.33 | 3.34 | 3.16 | 0.00 | 0.04 | 0.07 | 1.377 | 1.189 | 120.56 | 22.1 |
| 10.1 | 0.40 | 0.45 | 0.66 | -0.22 | -0.21 | 0.05 | 3.24 | 3.51 | 3.08 | 0.18 | -0.09 | 0.02 | 1.381 | 1.186 | 121.41 | 22.0 |
| 10.2 | 0.63 | 0.47 | 0.77 | -0.19 | -0.19 | 0.11 | 3.18 | 3.39 | 3.00 | -0.05 | 0.01 | 0.03 | 1.391 | 1.146 | 118.52 | 20.9 |
| 10.3 | 0.33 | 0.26 | 0.63 | -0.15 | -0.19 | 0.13 | 3.18 | 3.21 | 3.13 | -0.05 | -0.10 | -0.01 | 1.343 | 1.181 | 123.27 | 22.1 |
| 10.4 | 0.52 | 0.32 | 0.54 | -0.09 | -0.17 | 0.12 | 3.23 | 3.29 | 3.12 | -0.10 | -0.16 | 0.06 | 1.362 | 1.181 | 124.46 | 22.0 |
| 10.5 | 0.28 | 0.21 | 0.57 | -0.10 | -0.02 | 0.16 | 3.18 | 3.13 | 3.09 | 0.06 | 0.00 | 0.03 | 1.324 | 1.183 | 125.92 | 22.2 |
| 10.6 | 0.08 | 0.05 | 0.27 | -0.25 | -0.13 | 0.08 | 3.09 | 3.15 | 3.07 | -0.03 | -0.08 | -0.01 | 1.273 | 1.219 | 130.99 | 23.6 |
| 10.7 | 0.03 | -0.07 | 0.43 | -0.20 | -0.12 | 0.14 | 2.98 | 3.04 | 2.98 | -0.08 | -0.02 | 0.01 | 1.251 | 1.198 | 129.96 | 23.2 |
| 10.8 | 0.05 | -0.10 | 0.24 | -0.24 | -0.18 | 0.17 | 2.91 | 2.86 | 3.00 | -0.16 | 0.02 | 0.11 | 1.223 | 1.195 | 130.82 | 23.5 |
| 10.9 | -0.10 | -0.09 | 0.08 | -0.13 | -0.14 | 0.03 | 2.89 | 2.79 | 2.88 | -0.16 | -0.16 | 0.04 | 1.186 | 1.202 | 132.81 | 23.9 |
| 11.0 | -0.25 | -0.12 | 0.01 | -0.11 | -0.08 | 0.06 | 2.58 | 2.54 | 2.83 | -0.14 | -0.08 | 0.02 | 1.125 | 1.177 | 131.19 | 23.9 |
| 11.1 | 0.00 | -0.07 | -0.01 | -0.09 | -0.09 | 0.12 | 2.43 | 2.56 | 2.52 | -0.19 | -0.11 | 0.00 | 1.112 | 1.124 | 126.40 | 22.4 |
| 11.2 | 0.15 | -0.10 | 0.16 | -0.06 | -0.06 | 0.15 | 2.46 | 2.45 | 2.50 | -0.22 | -0.11 | 0.06 | 1.127 | 1.096 | 124.40 | 21.4 |
| 11.3 | 0.12 | 0.01 | 0.09 | -0.03 | -0.06 | 0.15 | 2.37 | 2.20 | 2.47 | -0.13 | -0.02 | 0.11 | 1.100 | 1.066 | 122.06 | 20.8 |
| 11.4 | 0.05 | -0.02 | -0.08 | 0.01 | -0.09 | 0.09 | 2.37 | 2.21 | 2.31 | -0.08 | -0.04 | 0.14 | 1.068 | 1.075 | 124.24 | 21.4 |
| 11.5 | -0.02 | 0.07 | 0.18 | -0.03 | -0.07 | 0.08 | 2.36 | 2.10 | 2.08 | -0.09 | -0.13 | 0.17 | 1.063 | 1.025 | 119.51 | 19.9 |
| 11.6 | -0.01 | 0.28 | 0.34 | -0.07 | -0.05 | -0.01 | 2.30 | 2.21 | 2.21 | -0.08 | -0.06 | 0.13 | 1.107 | 1.012 | 119.02 | 19.0 |
| 11.7 | -0.05 | 0.15 | 0.27 | -0.06 | -0.05 | -0.02 | 2.33 | 2.18 | 2.21 | -0.17 | -0.12 | 0.07 | 1.087 | 1.030 | 122.16 | 19.8 |
| 11.8 | 0.12 | 0.23 | 0.43 | 0.03 | -0.04 | 0.06 | 2.12 | 2.17 | 2.34 | -0.17 | -0.12 | 0.06 | 1.115 | 0.991 | 118.58 | 18.3 |
| 11.9 | 0.08 | 0.25 | 0.27 | 0.02 | 0.02 | 0.03 | 2.14 | 2.10 | 2.35 | -0.16 | -0.09 | 0.04 | 1.096 | 1.002 | 120.86 | 18.8 |
| 12.0 | 0.16 | 0.24 | 0.32 | 0.05 | -0.02 | 0.08 | 2.11 | 2.24 | 2.28 | -0.09 | -0.12 | 0.09 | 1.110 | 0.995 | 121.02 | 18.5 |
| 12.1 | 0.12 | 0.26 | 0.10 | 0.01 | -0.01 | 0.09 | 2.13 | 2.06 | 2.41 | -0.10 | -0.03 | 0.17 | 1.088 | 1.011 | 124.03 | 19.2 |
| 12.2 | 0.13 | 0.25 | 0.12 | 0.00 | -0.05 | -0.04 | 1.99 | 2.23 | 2.23 | -0.16 | -0.10 | 0.19 | 1.076 | 0.997 | 123.32 | 18.9 |
| 12.3 | 0.14 | 0.07 | 0.16 | 0.12 | 0.01 | -0.02 | 2.14 | 2.19 | 2.19 | -0.14 | -0.11 | 0.05 | 1.072 | 1.012 | 126.19 | 19.3 |
| 12.4 | 0.07 | -0.05 | 0.05 | 0.10 | 0.02 | -0.09 | 2.16 | 2.14 | 2.20 | -0.06 | -0.11 | 0.15 | 1.047 | 1.035 | 130.09 | 20.4 |
| 12.5 | 0.07 | 0.17 | 0.11 | 0.08 | 0.01 | -0.09 | 1.98 | 2.05 | 2.10 | -0.12 | -0.07 | 0.02 | 1.039 | 0.982 | 124.43 | 18.8 |
| 12.6 | 0.08 | 0.02 | 0.05 | 0.07 | 0.06 | 0.02 | 1.98 | 1.97 | 2.05 | -0.04 | -0.04 | -0.03 | 1.012 | 0.987 | 126.02 | 19.4 |
| 12.7 | 0.06 | 0.06 | 0.03 | 0.09 | 0.08 | -0.01 | 2.03 | 1.90 | 2.02 | -0.03 | -0.02 | 0.07 | 1.008 | 0.984 | 126.66 | 19.4 |
| 12.8 | -0.09 | 0.09 | -0.01 | 0.00 | 0.03 | -0.03 | 1.99 | 1.81 | 2.06 | -0.07 | -0.09 | -0.01 | 0.988 | 0.989 | 128.31 | 19.8 |
| 12.9 | 0.03 | 0.14 | -0.05 | 0.13 | 0.01 | -0.01 | 1.75 | 2.01 | 1.90 | -0.14 | 0.03 | -0.01 | 0.980 | 0.962 | 125.72 | 19.1 |
| 13.0 | 0.11 | 0.10 | -0.02 | 0.15 | -0.02 | 0.01 | 1.75 | 1.85 | 1.87 | 0.05 | 0.03 | 0.02 | 0.972 | 0.938 | 123.57 | 18.6 |
| 13.5 | 0.02 | 0.08 | 0.07 | 0.03 | 0.00 | -0.02 | 1.69 | 1.73 | 1.70 | 0.06 | -0.04 | 0.15 | 0.939 | 0.909 | 124.36 | 18.1 |
| 14.0 | -0.02 | 0.00 | 0.09 | 0.03 | -0.03 | -0.11 | 1.49 | 1.42 | 1.35 | 0.04 | -0.02 | -0.01 | 0.849 | 0.836 | 118.68 | 17.6 |
| 14.5 | 0.05 | -0.01 | -0.02 | 0.09 | -0.05 | 0.02 | 1.26 | 1.32 | 1.29 | 0.00 | 0.01 | 0.00 | 0.805 | 0.802 | 117.86 | 17.5 |
| 15.0 | 0.03 | 0.09 | 0.25 | 0.01 | 0.00 | -0.04 | 1.14 | 1.10 | 1.10 | 0.02 | -0.05 | 0.03 | 0.788 | 0.707 | 107.53 | 14.8 |
| 15.5 | 0.18 | 0.19 | 0.24 | -0.02 | 0.01 | 0.01 | 0.94 | 0.91 | 1.07 | -0.01 | -0.08 | 0.00 | 0.774 | 0.630 | 98.90 | 12.7 |
| 16.0 | 0.46 | 0.46 | 0.51 | -0.03 | -0.01 | 0.01 | 0.91 | 0.89 | 0.92 | 0.01 | -0.05 | -0.03 | 0.868 | 0.523 | 84.75 | 7.7 |
| 16.5 | 0.68 | 0.68 | 0.97 | -0.03 | 0.03 | 0.04 | 0.95 | 0.89 | 1.06 | -0.01 | -0.08 | 0.05 | 1.005 | 0.480 | 80.35 | 5.5 |
| 17.0 | 0.73 | 0.57 | 0.46 | 0.03 | -0.03 | -0.06 | 1.60 | 1.54 | 1.92 | -0.07 | 0.00 | 0.16 | 1.089 | 0.775 | 133.61 | 12.2 |
| 17.5 | 0.66 | 0.48 | 0.20 | -0.05 | 0.10 | 0.03 | 1.45 | 1.44 | 1.32 | -0.06 | -0.04 | 0.02 | 0.979 | 0.716 | 127.05 | 11.9 |
| 18.0 | 0.08 | 0.13 | 0.05 | -0.02 | -0.01 | -0.05 | 1.50 | 1.59 | 1.28 | 0.08 | 0.07 | 0.04 | 0.880 | 0.829 | 151.18 | 16.7 |
| 18.5 | -0.05 | -0.11 | 0.01 | -0.01 | -0.01 | -0.01 | 1.08 | 1.14 | 1.03 | -0.01 | 0.02 | 0.03 | 0.720 | 0.754 | 141.46 | 18.4 |
| 19.0 | -0.17 | -0.16 | -0.06 | -0.02 | 0.01 | -0.05 | 0.86 | 0.85 | 1.03 | 0.00 | -0.05 | -0.02 | 0.629 | 0.725 | 139.59 | 21.1 |
| 19.5 | -0.03 | 0.00 | -0.03 | -0.02 | 0.00 | 0.01 | 0.72 | 0.76 | 0.74 | 0.00 | 0.05 | 0.00 | 0.599 | 0.615 | 121.56 | 18.4 |
| 20.0 | 0.08 | 0.09 | 0.08 | 0.03 | -0.03 | 0.01 | 0.63 | 0.63 | 0.65 | -0.01 | 0.00 | 0.01 | 0.602 | 0.529 | 107.20 | 15.4 |
| 20.5 | 0.19 | 0.20 | 0.22 | -0.01 | 0.00 | 0.00 | 0.55 | 0.59 | 0.55 | 0.00 | 0.00 | 0.00 | 0.633 | 0.444 | 92.22 | 11.6 |
| 21.0 | 0.33 | 0.35 | 0.32 | 0.02 | 0.01 | 0.01 | 0.55 | 0.58 | 0.62 | 0.01 | 0.01 | 0.00 | 0.710 | 0.411 | 87.42 | 8.2 |
| 21.5 | 0.36 | 0.43 | 0.35 | 0.01 | -0.02 | 0.01 | 0.54 | 0.57 | 0.61 | 0.00 | -0.02 | 0.00 | 0.731 | 0.393 | 85.70 | 7.2 |
| 22.0 | 0.32 | 0.25 | 0.30 | -0.01 | 0.02 | -0.04 | 0.59 | 0.64 | 0.60 | 0.00 | 0.01 | 0.09 | 0.694 | 0.438 | 97.63 | 9.3 |
| 22.5 | 0.38 | 0.29 | 0.33 | -0.01 | 0.00 | -0.05 | 0.59 | 0.58 | 0.51 | -0.02 | 0.03 | -0.03 | 0.703 | 0.398 | 90.82 | 8.2 |
| 23.0 | 0.52 | 0.40 | 0.51 | 0.00 | 0.01 | 0.02 | 0.55 | 0.52 | 0.51 | -0.02 | -0.01 | -0.02 | 0.769 | 0.342 | 79.67 | 5.3 |
| 23.5 | 0.38 | 0.32 | 0.41 | 0.00 | 0.00 | 0.03 | 0.54 | 0.61 | 0.52 | -0.02 | -0.01 | 0.00 | 0.721 | 0.388 | 92.36 | 7.3 |
| 24.0 | 0.17 | 0.27 | 0.28 | 0.02 | 0.07 | -0.11 | 0.60 | 0.73 | 0.69 | -0.02 | 0.06 | 0.03 | 0.690 | 0.487 | 118.54 | 11.1 |
| 24.5 | 0.21 | 0.08 | 0.15 | 0.00 | -0.04 | -0.02 | 0.64 | 0.68 | 0.64 | -0.02 | 0.02 | -0.03 | 0.640 | 0.509 | 126.47 | 13.3 |
| 25.0 | 0.11 | 0.11 | 0.14 | 0.01 | 0.01 | 0.01 | 0.37 | 0.36 | 0.38 | -0.02 | 0.00 | -0.02 | 0.505 | 0.366 | 92.84 | 15.8 |

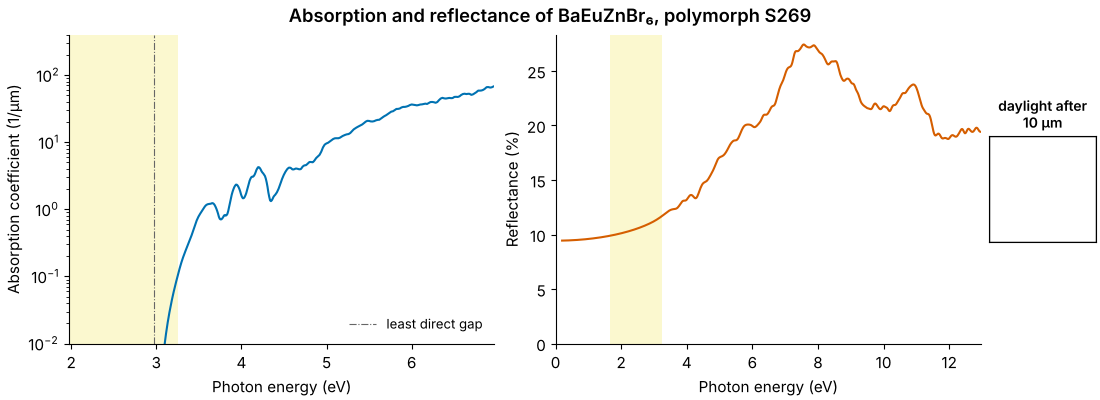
The absorption coefficient of the mean permittivity (left), and the reflectance face on as a mean over polarisations, smoothed by 0.05 eV (middle), moved up by 0.05 eV to HSE06's gap. Yellow marks the visible range. The square is the colour of daylight after 10 µm of the crystal, with no loss to reflection.

Daylight that has passed 10 µm of the crystal has the CIELAB coordinates L* 100, a* 0, b* 0, which is colourless. With no shift it has L* 100, a* 0, b* 0, which is colourless. Daylight and the eye are the CIE's standards, D65 and the observer of 1931. Excitons, which are left out, absorb below the gap, and so could colour it.

These are the most prominent peaks of the mean ε₂ between bands below 13 eV, after smoothing by 0.1 eV. The shares are those of the transitions within 0.25 eV of each, by the shells on which they start and end.

| Energy (eV) | ε₂ | Largest shares |
| --- | --- | --- |
| 7.48 | 6.02 | Br p → Eu d 25%, Br p → Ba d 24% and Br p → Br p 14% |

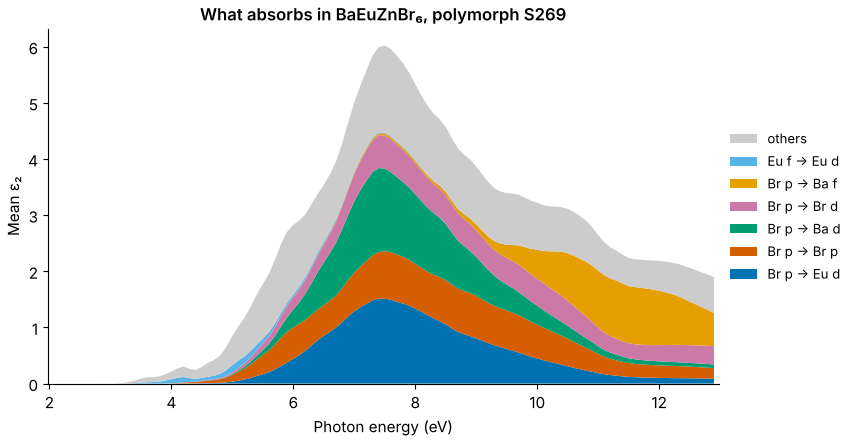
The mean ε₂, moved up by 0.05 eV to HSE06's gap, smoothed by 0.1 eV and split by the shells on which its transitions start and end. The shares are those at the coarser mesh's points, by the states' weights in the atoms' spheres.

#### Energy loss and films

A fast electron loses energy in proportion to −Im(1/ε), which peaks at a plasmon, where ε₁ passes through zero. A peak at which ε₁ stays far from zero comes from transitions between bands, and the main plasmon can lie above the range shown. Local fields, which are left out, move such peaks, and transitions above 30 eV count here only by their static part. The curve is highest near the end of its range, and isn't reliable there, since local fields can damp such a rise strongly and the calculated bands are running out.

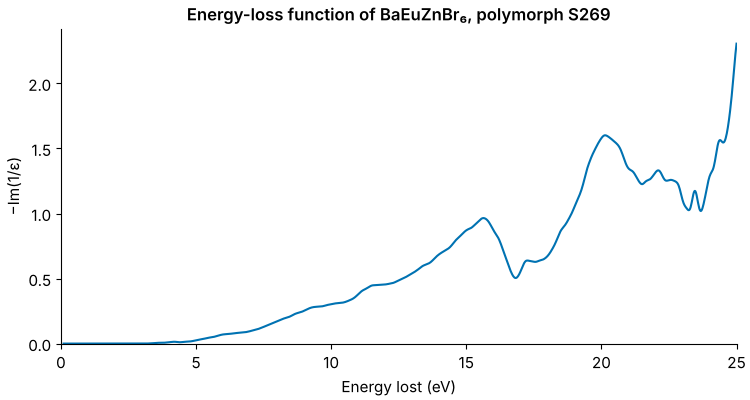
The loss function of the mean permittivity, as fast electrons would see it at small angles, moved up by 0.05 eV to HSE06's gap, smoothed by 0.1 eV.

| Peak (eV) | −Im(1/ε) | ε₁ there | ε₂ there |
| --- | --- | --- | --- |
| 15.64 | 0.96 | 0.30 | 0.93 |
| 20.14 | 1.60 | 0.15 | 0.59 |

A free-standing film of thickness d passes the share |(1 − r²) e^(iδ) / (1 − r² e^(2iδ))|² of the light, with r = (√ε − 1)/(√ε + 1) and δ = 2π √ε d/λ. The table gives it in %, for the mean permittivity.

| Wavelength (nm) | 50 nm | 200 nm | 1000 nm |
| --- | --- | --- | --- |
| 193 | 6.9 | 0.0 | 0.0 |
| 248 | 53.5 | 10.5 | 0.0 |
| 355 | 61.1 | 58.6 | 34.5 |
| 405 | 63.5 | 99.8 | 97.9 |
| 486 | 67.3 | 68.4 | 95.9 |
| 589 | 72.8 | 73.8 | 67.8 |
| 656 | 76.0 | 88.1 | 93.3 |
| 1064 | 88.2 | 77.6 | 69.1 |
| 1550 | 93.9 | 68.2 | 68.9 |
| 2500 | 97.5 | 76.6 | 68.4 |

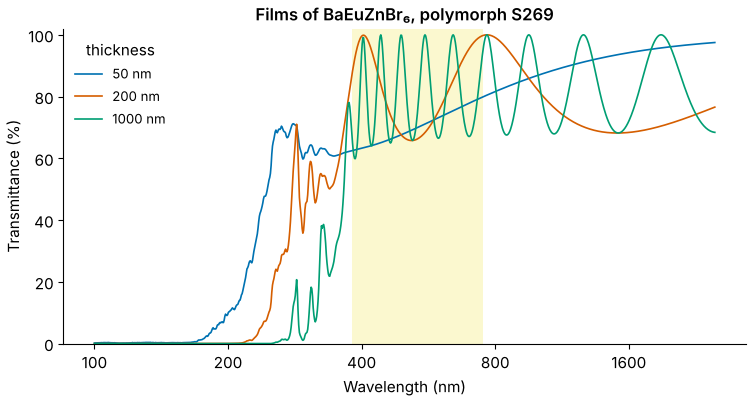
The transmittance of free-standing films of fine grains, with their interference fringes, moved up by 0.05 eV to HSE06's gap. Yellow marks the visible range.

#### Refractive index

Under the gap the principal indices are the roots of the tensor's eigenvalues, and the birefringence is the greatest less the least. The lattice's part, which lowers the index in the infrared, is left out.

| Wavelength (nm) | Least | Middle | Greatest | Mean | Birefringence |
| --- | --- | --- | --- | --- | --- |
| 486 | 1.952 | 1.973 | 1.974 | 1.966 | 0.023 |
| 589 | 1.924 | 1.944 | 1.946 | 1.938 | 0.022 |
| 656 | 1.913 | 1.933 | 1.935 | 1.927 | 0.021 |
| 1064 | 1.888 | 1.907 | 1.909 | 1.901 | 0.020 |
| 1550 | 1.880 | 1.899 | 1.901 | 1.893 | 0.020 |
| 2500 | 1.876 | 1.895 | 1.896 | 1.889 | 0.020 |
| 5000 | 1.874 | 1.893 | 1.894 | 1.887 | 0.020 |

The Abbe number is (n₅₈₉ − 1)/(n₄₈₆ − n₆₅₆) = 0.9379/0.03917 = 24. Infrared phonons and excitons, which are missing, would both lower it.

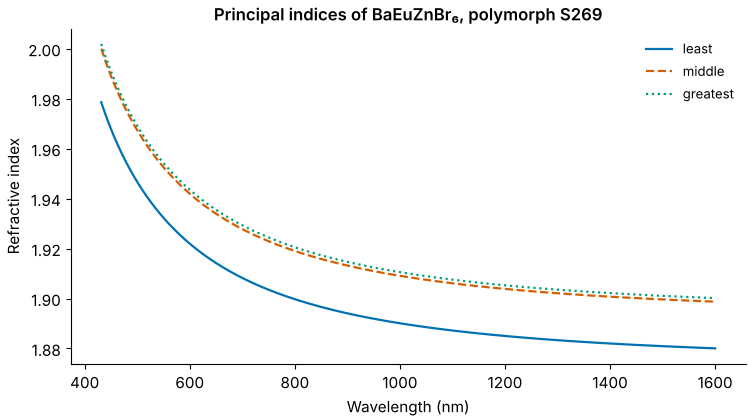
The three principal refractive indices where the crystal doesn't absorb by direct transitions, moved up by 0.05 eV to HSE06's gap. The lattice's part is left out.

Up to 2.23 eV the mean permittivity fits Sellmeier's form n² = 1.9559 + 1.6035 λ²/(λ² − 0.03780), with λ in µm, and misses by 3.7e-05 as a root mean square. From it come the group index, n − λ dn/dλ, and the dispersion of the group velocity, λ³/(2πc²) d²n/dλ². The lattice's part, which turns the dispersion negative in the infrared, is left out.

| Wavelength (nm) | Index | Group index | Dispersion (fs²/mm) |
| --- | --- | --- | --- |
| 589 | 1.938 | 2.051 | 406 |
| 656 | 1.927 | 2.015 | 341 |
| 1064 | 1.901 | 1.931 | 177 |
| 1550 | 1.893 | 1.907 | 115 |
| 2500 | 1.889 | 1.894 | 70 |

#### As a solar absorber

A film of thickness d with a mirror behind it absorbs the share 1 − exp(−2αd) of each energy in the standard spectrum AM1.5G (ASTM G173, 1000 W/m²), which gives its short-circuit current J. Its dark current is taken as the emission of a perfect absorber with its gap of 2.9728 eV, without spin–orbit coupling, at 300 K: J₀ = 2πq (kT)³ (x² + 2x + 2) exp(−x)/(h³c²) = 4.22e-44 mA/cm², with q the electron's charge and x the gap over kT. So a weak edge lowers the current, and isn't allowed to raise the open-circuit voltage, V = kT ln(J/J₀ + 1)/q. The efficiency is the greatest power on the diode's curve, J × V × the fill factor, over the sunlight's. All the sunlight above the gap would give 2.0 mA/cm² and 4.9%, which is Shockley and Queisser's limit. Defects, reflection and transport are left out.

| Thickness (nm) | J (mA/cm²) | Share of the light above the gap (%) | V (V) | Fill factor | Efficiency (%) |
| --- | --- | --- | --- | --- | --- |
| 50 | 0.06 | 3 | 2.510 | 0.943 | 0.1 |
| 100 | 0.12 | 6 | 2.527 | 0.943 | 0.3 |
| 200 | 0.22 | 11 | 2.543 | 0.944 | 0.5 |
| 500 | 0.44 | 22 | 2.560 | 0.944 | 1.1 |
| 1000 | 0.64 | 32 | 2.570 | 0.944 | 1.6 |
| 2000 | 0.83 | 41 | 2.577 | 0.944 | 2.0 |
| 5000 | 1.04 | 52 | 2.583 | 0.944 | 2.5 |

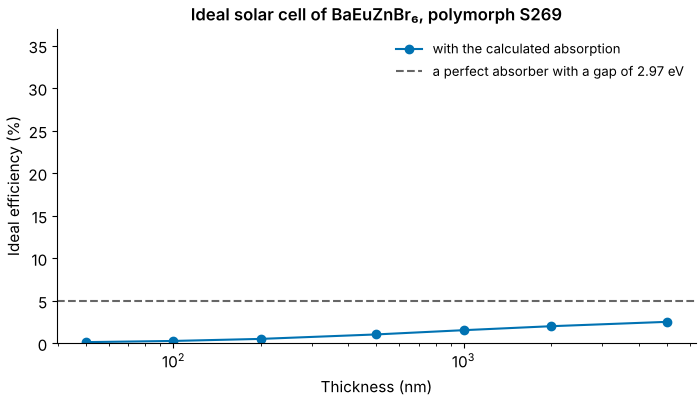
An ideal solar cell's efficiency against the film's thickness, with two passes of the light and a perfect absorber's dark current.

#### Error bars

Each value was found again from the coarser mesh's spectrum, and with the gap raised by its own error bar. Its error bar is the root of the sum of the two changes' squares. That covers the sampling of the Brillouin zone alone. The last column has each value with r²SCAN+rVV10+U's own gap. Neither covers excitons, local fields or the lattice's motion.

|  | Finer mesh | Coarser mesh | Gap raised by its error bar | ± | Shifted by 0.65 eV | With no shift |
| --- | --- | --- | --- | --- | --- | --- |
| Mean electronic permittivity after the shift | 3.559 | 3.572 | 3.559 | 0.013 | 3.393 | 3.574 |
| Least principal permittivity | 3.511 | 3.526 | 3.510 | 0.014 | 3.349 | 3.525 |
| Greatest principal permittivity | 3.586 | 3.602 | 3.585 | 0.016 | 3.417 | 3.601 |
| Mean index at 589 nm | 1.9379 | 1.9419 | 1.9376 | 0.0041 | 1.8821 | 1.9428 |
| Birefringence at 589 nm without local fields | 0.0216 | 0.0215 | 0.0216 | 0.0002 | 0.0200 | 0.0218 |
| Abbe number | 23.9 | 23.7 | 24.0 | 0.3 | 29.9 | 23.5 |
| Energy at which absorption first reaches 1 per µm (eV) | 3.548 | 3.563 | 3.550 | 0.015 | 4.110 | 3.504 |
| Absorption 0.5 eV above the least direct gap (1/µm) | 0.68 | 0.69 | 0.68 | 0.02 | 0.80 | 0.67 |
| Absorption 1 eV above the least direct gap (1/µm) | 2.05 | 1.22 | 2.05 | 0.83 | 2.37 | 2.02 |
| Ideal solar efficiency of a 500 nm film (%) | 1.05 | 1.20 | 1.05 | 0.15 | 0.05 | 1.19 |
| Ideal solar efficiency of a 2 µm film (%) | 2.02 | 2.24 | 2.01 | 0.22 | 0.16 | 2.25 |
| Solar limit of a perfect absorber with the same gap (%) | 4.94 | 4.94 | 4.91 | 0.03 | 1.00 | 5.54 |
| Reflectance at 589 nm (%) | 10.19 | 10.25 | 10.19 | 0.06 | 9.37 | 10.26 |

The error bar of HSE06's gaps is the 0.0024 eV between its two meshes, and covers the mesh alone.

#### Limits

The filling of the f shell comes from one start, and other fillings weren't searched here.

The shift rests on HSE06. Another hybrid can give another gap, which the error bars don't cover.

Local fields differ between the axes, so they can change the birefringence by far more than its error bar here. A self-consistent response to a field includes them, and this spectrum doesn't.

Transitions within an open shell (d–d or f–f), which are weak but can set a crystal's colour, aren't described by independent electrons. Nor are the multiplets and the pull of a hole left in such a shell, so an edge that starts on one is rough.

HSE06's gap may not have fully settled, since a run with more cycles gives a slightly different one. The error bars don't cover that.



Further known sources of error: the limited number of empty bands; the electrons' incomplete convergence.

## Carrier masses of BaEuZnBr6 (S269)

The bands are VASP's, in r²SCAN, with a Hubbard U where the polymorph has one.

The values are those of state S269, which stands for the polymorph.

### The bands

The cell, in Å, is the one relaxed in r²SCAN+rVV10, with 18 atoms. Tensors below are in its Cartesian frame, directions in square brackets are the nearest short multiples of its vectors, within 8°, and k-points are fractions of its reciprocal vectors.

```
    7.5062    -0.0076    -0.0176
    0.1005     7.6074     0.0367
    1.7206     2.4345    10.4120
```

The density was found in r²SCAN+U without spin–orbit coupling, in VASP, with plane waves to 500 eV on a 4×4×3 mesh. rVV10, which serves the forces, is left out. U − J is 5.3 eV on Eu f, as fixed by matching HSE06's gap in this compound. The moments were started parallel, as in the lowest of the calculated orders, and the cell ended with 14.0 μB. That state is kept at every temperature. That parts the two spins' edges by over 1.2 eV for holes and 98 meV for electrons. Once heat disorders the moments both spins would count alike, which can double a band's effective density of states and add up to (k/e) ln 2 to the size of its Seebeck coefficient.

VASP printed these iterations, with the energy, its change and the residuals:

```
       N       E                     dE             d eps       ncg     rms          rms(c)
DAV:   1     0.187219376713E+04    0.18722E+04   -0.59593E+04 12185   0.154E+03
DAV:   2     0.222819600535E+03   -0.16494E+04   -0.15266E+04 13010   0.463E+02
DAV:   3    -0.298757562369E+03   -0.52158E+03   -0.49477E+03 18655   0.262E+02
DAV:   4    -0.361218727166E+03   -0.62461E+02   -0.61507E+02 19590   0.123E+02
DAV:   5    -0.365450739379E+03   -0.42320E+01   -0.41844E+01 20340   0.382E+01
DAV:   6    -0.365861565822E+03   -0.41083E+00   -0.40832E+00 21300   0.115E+01    0.525E+01
DAV:   7    -0.344416974416E+03    0.21445E+02   -0.11912E+01 20550   0.453E+01    0.326E+01
DAV:   8    -0.345569685542E+03   -0.11527E+01   -0.47850E+00 21540   0.144E+01    0.268E+01
DAV:   9    -0.345464470424E+03    0.10522E+00   -0.13914E+00 21210   0.497E+00    0.258E+01
DAV:  10    -0.345541730232E+03   -0.77260E-01   -0.47758E-01 22040   0.401E+00    0.158E+01
DAV:  11    -0.345605278807E+03   -0.63549E-01   -0.55177E-01 20550   0.448E+00    0.158E+01
DAV:  12    -0.345680211488E+03   -0.74933E-01   -0.27882E-01 20400   0.270E+00    0.152E+00
DAV:  13    -0.345663912752E+03    0.16299E-01   -0.16312E-01 20650   0.197E+00    0.279E+00
DAV:  14    -0.345666783319E+03   -0.28706E-02   -0.49597E-02 23360   0.811E-01    0.425E-01
DAV:  15    -0.345668831614E+03   -0.20483E-02   -0.22811E-02 22800   0.442E-01    0.540E-01
DAV:  16    -0.345670313933E+03   -0.14823E-02   -0.13426E-02 23420   0.267E-01    0.118E-01
DAV:  17    -0.345671133709E+03   -0.81978E-03   -0.82388E-03 22940   0.190E-01    0.110E-01
DAV:  18    -0.345671602642E+03   -0.46893E-03   -0.50636E-03 19650   0.140E-01    0.152E-01
DAV:  19    -0.345671824052E+03   -0.22141E-03   -0.30912E-03 16170   0.120E-01    0.897E-02
DAV:  20    -0.345672006384E+03   -0.18233E-03   -0.19493E-03 13510   0.897E-02    0.805E-02
DAV:  21    -0.345672105079E+03   -0.98695E-04   -0.12057E-03 11580   0.916E-02    0.870E-02
DAV:  22    -0.345672176335E+03   -0.71256E-04   -0.74003E-04 10500   0.662E-02    0.312E-02
DAV:  23    -0.345672224969E+03   -0.48634E-04   -0.48511E-04  9950   0.606E-02    0.101E-02
DAV:  24    -0.345672252854E+03   -0.27885E-04   -0.31930E-04  9880   0.462E-02    0.174E-02
DAV:  25    -0.345672271662E+03   -0.18808E-04   -0.21487E-04  9880   0.433E-02    0.229E-02
DAV:  26    -0.345672282919E+03   -0.11256E-04   -0.13617E-04  9880   0.347E-02    0.238E-02
DAV:  27    -0.345672291463E+03   -0.85444E-05   -0.84748E-05  9350   0.327E-02    0.289E-02
DAV:  28    -0.345672292736E+03   -0.12726E-05   -0.56040E-05  9190   0.312E-02    0.196E-02
DAV:  29    -0.345672291034E+03    0.17012E-05   -0.37041E-05  9080   0.321E-02    0.158E-02
DAV:  30    -0.345672291612E+03   -0.57763E-06   -0.22869E-05  8770   0.251E-02
   1 F= -.34567229E+03 E0= -.34567229E+03  d E =-.186979E-32  mag=    14.0000
```

Transport needs the bands' slopes within a few kT of each edge, which a uniform mesh smooths over where a valley is narrow. So the levels were found on a 6×6×4 mesh, and its spacing was then halved, up to three times, wherever a band bends sharply near an edge. That gave 119 distinct k-points, 76 of them on the uniform mesh. 14 valence and 6 conduction levels come within 1.2 eV of the edges, and BoltzTraP2 fitted each by a Fourier series that reaches 82 Å in real space. The density, the levels and the fit took 3246 s on 60 CPUs (Intel Xeon).

These are the levels in eV that VASP returned at those k-points, beginning with the nearest to either edge. V1 is the highest valence level and C1 the lowest conduction level.

| k | V3 | V2 | V1 | C1 | C2 | C3 |
| --- | --- | --- | --- | --- | --- | --- |
| (0, 0, 0.5) | 1.5071 | 1.5256 | 1.5583 | 4.8123 | 4.9231 | 5.3069 |
| (0, 0, 0) | 1.5094 | 1.5301 | 1.5578 | 4.5438 | 4.6420 | 5.1665 |
| (0, 0, 0.375) | 1.5074 | 1.5263 | 1.5582 | 4.7778 | 4.8845 | 5.2784 |
| (0, 0, 0.25) | 1.5081 | 1.5278 | 1.5580 | 4.6858 | 4.7861 | 5.2217 |
| (0, 0, 0.125) | 1.5090 | 1.5294 | 1.5579 | 4.5862 | 4.6844 | 5.1804 |
| (0.083, 0, −0.25) | 1.5073 | 1.5273 | 1.5571 | 4.7187 | 4.8227 | 5.2380 |
| (0.083, 0, 0.375) | 1.5074 | 1.5261 | 1.5570 | 4.8015 | 4.9044 | 5.2966 |
| (0.083, 0, 0.25) | 1.5083 | 1.5276 | 1.5569 | 4.7117 | 4.8083 | 5.2403 |
| (0.083, 0, −0.125) | 1.5082 | 1.5290 | 1.5569 | 4.6264 | 4.7261 | 5.1873 |
| (0.083, 0, 0.125) | 1.5089 | 1.5292 | 1.5568 | 4.6177 | 4.7138 | 5.1948 |
| (0.083, 0, 0) | 1.5089 | 1.5297 | 1.5567 | 4.5824 | 4.6800 | 5.1740 |
| (0, 0.083, −0.25) | 1.5077 | 1.5273 | 1.5564 | 4.7331 | 4.8352 | 5.2521 |
| (0, 0.083, −0.125) | 1.5087 | 1.5288 | 1.5564 | 4.6372 | 4.7354 | 5.2037 |
| (0, 0.083, 0) | 1.5092 | 1.5300 | 1.5563 | 4.5829 | 4.6802 | 5.1818 |
| (0, 0.083, 0.375) | 1.5074 | 1.5270 | 1.5563 | 4.7834 | 4.8894 | 5.2917 |
| (0, 0.083, 0.125) | 1.5090 | 1.5298 | 1.5562 | 4.6064 | 4.7037 | 5.1902 |
| (0, 0.083, 0.25) | 1.5082 | 1.5285 | 1.5562 | 4.6921 | 4.7916 | 5.2310 |
| (0.083, 0.083, −0.125) | 1.5082 | 1.5285 | 1.5555 | 4.6798 | 4.7800 | 5.2077 |
| (0.083, 0.083, 0) | 1.5090 | 1.5297 | 1.5554 | 4.6274 | 4.7240 | 5.1834 |
| (0.083, −0.083, 0.25) | 1.5076 | 1.5271 | 1.5554 | 4.7526 | 4.8509 | 5.2743 |
| (0.083, −0.083, −0.25) | 1.5070 | 1.5279 | 1.5554 | 4.7200 | 4.8229 | 5.2507 |
| (0.083, −0.083, 0) | 1.5084 | 1.5295 | 1.5553 | 4.6114 | 4.7088 | 5.1964 |
| (0.083, −0.083, 0.125) | 1.5083 | 1.5286 | 1.5553 | 4.6595 | 4.7560 | 5.2241 |
| (0.083, −0.083, −0.125) | 1.5078 | 1.5293 | 1.5553 | 4.6382 | 4.7373 | 5.2037 |
| (0.083, 0.083, 0.125) | 1.5091 | 1.5297 | 1.5551 | 4.6458 | 4.7405 | 5.1965 |
| (0.083, 0.083, 0.375) | 1.5078 | 1.5268 | 1.5550 | 4.8119 | 4.9145 | 5.3034 |
| (0.167, 0, −0.25) | 1.5063 | 1.5263 | 1.5541 | 4.7911 | 4.9000 | 5.2932 |
| (0.167, 0, 0.5) | 1.5065 | 1.5246 | 1.5540 | 4.8948 | 5.0030 | 5.3732 |
| (0.167, 0, −0.125) | 1.5068 | 1.5280 | 1.5539 | 4.7175 | 4.8202 | 5.2249 |
| (0.167, 0, 0) | 1.5076 | 1.5289 | 1.5538 | 4.6823 | 4.7799 | 5.1990 |
| (0.167, 0, 0.25) | 1.5077 | 1.5269 | 1.5538 | 4.7947 | 4.8875 | 5.2716 |
| (0.167, 0, 0.125) | 1.5079 | 1.5284 | 1.5538 | 4.7131 | 4.8069 | 5.2195 |
| (0.167, −0.083, −0.125) | 1.5063 | 1.5282 | 1.5527 | 4.7254 | 4.8267 | 5.2410 |
| (0.167, 0.083, 0) | 1.5079 | 1.5288 | 1.5526 | 4.7253 | 4.8231 | 5.2086 |
| (0.167, −0.083, 0) | 1.5070 | 1.5285 | 1.5525 | 4.7030 | 4.8000 | 5.2244 |
| (0, 0.167, 0.125) | 1.5089 | 1.5297 | 1.5524 | 4.6899 | 4.7865 | 5.2295 |
| (0, 0.167, 0) | 1.5089 | 1.5295 | 1.5523 | 4.6858 | 4.7821 | 5.2217 |
| (0, 0.167, 0.25) | 1.5083 | 1.5289 | 1.5523 | 4.7496 | 4.8499 | 5.2750 |
| (0.167, 0.083, 0.125) | 1.5082 | 1.5289 | 1.5523 | 4.7439 | 4.8368 | 5.2176 |
| (0, 0.167, −0.125) | 1.5082 | 1.5284 | 1.5521 | 4.7404 | 4.8395 | 5.2512 |
| (0, 0.167, 0.5) | 1.5069 | 1.5266 | 1.5519 | 4.8697 | 4.9841 | 5.3781 |
| (0, 0.167, −0.25) | 1.5073 | 1.5271 | 1.5519 | 4.8159 | 4.9220 | 5.3096 |
| (0.083, 0.167, 0) | 1.5087 | 1.5292 | 1.5517 | 4.7312 | 4.8276 | 5.2180 |
| (0.083, 0.167, 0.125) | 1.5090 | 1.5296 | 1.5515 | 4.7346 | 4.8286 | 5.2249 |
| (0.083, −0.167, 0) | 1.5081 | 1.5288 | 1.5515 | 4.7025 | 4.7991 | 5.2458 |
| (0.083, −0.167, 0.125) | 1.5077 | 1.5279 | 1.5512 | 4.7545 | 4.8513 | 5.2762 |
| (0.167, −0.167, −0.25) | 1.5057 | 1.5266 | 1.5499 | 4.8360 | 4.9417 | 5.3489 |
| (0.167, −0.167, 0.5) | 1.5056 | 1.5247 | 1.5498 | 4.9424 | 5.0517 | 5.4375 |
| (0.25, 0, 0) | 1.5064 | 1.5278 | 1.5497 | 4.8066 | 4.9078 | 5.2390 |
| (0.167, 0.167, 0) | 1.5078 | 1.5283 | 1.5496 | 4.8164 | 4.9171 | 5.2462 |
| (0.25, 0, 0.125) | 1.5068 | 1.5274 | 1.5495 | 4.8400 | 4.9341 | 5.2485 |
| (0.167, −0.167, 0) | 1.5068 | 1.5276 | 1.5493 | 4.7784 | 4.8746 | 5.2810 |
| (0.167, 0.167, −0.25) | 1.5067 | 1.5256 | 1.5491 | 4.8968 | 5.0167 | 5.3776 |
| (0.167, −0.167, 0.25) | 1.5065 | 1.5256 | 1.5491 | 4.8934 | 4.9893 | 5.3623 |
| (0.25, −0.083, 0) | 1.5059 | 1.5273 | 1.5488 | 4.8256 | 4.9239 | 5.2606 |
| (0.167, 0.167, 0.25) | 1.5079 | 1.5280 | 1.5486 | 4.8774 | 4.9717 | 5.2873 |
| (0.25, 0.083, 0.125) | 1.5069 | 1.5277 | 1.5484 | 4.8650 | 4.9613 | 5.2510 |
| (0.167, 0.167, 0.5) | 1.5069 | 1.5255 | 1.5482 | 4.9585 | 5.0739 | 5.4096 |
| (0, 0.25, 0.125) | 1.5088 | 1.5287 | 1.5481 | 4.8076 | 4.9069 | 5.2805 |
| (0, 0.25, 0) | 1.5086 | 1.5283 | 1.5477 | 4.8162 | 4.9153 | 5.2715 |
| (0.083, 0.25, 0.125) | 1.5087 | 1.5287 | 1.5475 | 4.8534 | 4.9515 | 5.2663 |
| (0.083, −0.25, 0) | 1.5081 | 1.5274 | 1.5470 | 4.8233 | 4.9219 | 5.3050 |
| (0.333, 0, 0) | 1.5055 | 1.5267 | 1.5456 | 4.9200 | 5.0288 | 5.2758 |
| (0.333, 0, −0.25) | 1.5052 | 1.5243 | 1.5456 | 4.9768 | 5.0928 | 5.3765 |
| (0.333, 0, 0.5) | 1.5057 | 1.5226 | 1.5452 | 5.0856 | 5.1870 | 5.3930 |
| (0.333, 0, 0.25) | 1.5060 | 1.5249 | 1.5451 | 5.0272 | 5.1198 | 5.3093 |
| (0, 0.333, 0.25) | 1.5086 | 1.5267 | 1.5449 | 4.9363 | 5.0498 | 5.3660 |
| (0, 0.333, 0.5) | 1.5076 | 1.5254 | 1.5441 | 4.9918 | 5.1188 | 5.4381 |
| (0.167, −0.333, 0.5) | 1.5062 | 1.5228 | 1.5440 | 5.0574 | 5.1763 | 5.5045 |
| (0.167, −0.333, −0.25) | 1.5070 | 1.5241 | 1.5440 | 4.9909 | 5.1039 | 5.4497 |
| (0.333, −0.167, −0.25) | 1.5044 | 1.5239 | 1.5440 | 5.0265 | 5.1357 | 5.4029 |
| (0, 0.333, 0) | 1.5085 | 1.5266 | 1.5438 | 4.9333 | 5.0431 | 5.3178 |
| (0.333, −0.167, 0.5) | 1.5050 | 1.5220 | 1.5438 | 5.1189 | 5.2155 | 5.4063 |
| (0.333, −0.167, 0) | 1.5052 | 1.5248 | 1.5434 | 5.0057 | 5.1017 | 5.3382 |
| (0.333, 0.167, 0) | 1.5055 | 1.5257 | 1.5433 | 4.9948 | 5.1175 | 5.3528 |
| (0, 0.333, −0.25) | 1.5075 | 1.5254 | 1.5432 | 4.9832 | 5.1083 | 5.4082 |
| (0.333, −0.167, 0.25) | 1.5059 | 1.5230 | 1.5431 | 5.0969 | 5.1792 | 5.3624 |
| (0.167, 0.333, 0.25) | 1.5074 | 1.5260 | 1.5429 | 5.0466 | 5.1652 | 5.3596 |
| (0.167, 0.333, 0) | 1.5072 | 1.5259 | 1.5428 | 5.0062 | 5.1352 | 5.3607 |
| (0.333, 0.167, −0.25) | 1.5056 | 1.5233 | 1.5428 | 5.0626 | 5.1878 | 5.4322 |
| (0.167, −0.333, 0.25) | 1.5069 | 1.5229 | 1.5425 | 5.0470 | 5.1576 | 5.4686 |
| (0.333, 0.167, 0.25) | 1.5056 | 1.5251 | 1.5425 | 5.0716 | 5.1836 | 5.3453 |
| (0, 0.5, 0.5) | 1.5080 | 1.5240 | 1.5424 | 5.0666 | 5.2066 | 5.4272 |
| (0.167, −0.333, 0) | 1.5077 | 1.5242 | 1.5424 | 4.9830 | 5.0871 | 5.4079 |
| (0.333, 0.167, 0.5) | 1.5056 | 1.5229 | 1.5419 | 5.1402 | 5.2590 | 5.4242 |
| (0, 0.5, 0.25) | 1.5083 | 1.5241 | 1.5417 | 5.0500 | 5.1873 | 5.3996 |
| (0.167, 0.333, 0.5) | 1.5069 | 1.5251 | 1.5415 | 5.0766 | 5.2090 | 5.4450 |
| (0.167, 0.333, −0.25) | 1.5067 | 1.5248 | 1.5415 | 5.0337 | 5.1744 | 5.4451 |
| (0.167, 0.5, 0.5) | 1.5067 | 1.5227 | 1.5415 | 5.1346 | 5.2725 | 5.4672 |
| (0.5, 0, 0) | 1.5048 | 1.5254 | 1.5415 | 5.0348 | 5.1543 | 5.2920 |
| (0.333, −0.333, 0.5) | 1.5049 | 1.5199 | 1.5413 | 5.2141 | 5.3190 | 5.4189 |
| (0.167, 0.5, 0.25) | 1.5069 | 1.5228 | 1.5411 | 5.1152 | 5.2547 | 5.4564 |
| (0.5, 0, 0.25) | 1.5052 | 1.5235 | 1.5411 | 5.1246 | 5.2316 | 5.3215 |
| (0.333, −0.333, −0.25) | 1.5048 | 1.5213 | 1.5410 | 5.1706 | 5.2784 | 5.4459 |
| (0, 0.5, 0) | 1.5085 | 1.5242 | 1.5409 | 5.0349 | 5.1697 | 5.3665 |
| (0.5, 0, 0.5) | 1.5055 | 1.5215 | 1.5407 | 5.2161 | 5.3136 | 5.3534 |
| (0.167, 0.5, −0.25) | 1.5073 | 1.5229 | 1.5406 | 5.0935 | 5.2317 | 5.4401 |
| (0.5, 0.167, 0) | 1.5047 | 1.5239 | 1.5404 | 5.1140 | 5.2308 | 5.3534 |
| (0.5, 0.167, 0.25) | 1.5043 | 1.5231 | 1.5403 | 5.1471 | 5.2692 | 5.3629 |
| (0.167, 0.5, 0) | 1.5075 | 1.5231 | 1.5402 | 5.0773 | 5.2148 | 5.4354 |
| (0.333, 0.333, 0.25) | 1.5048 | 1.5224 | 1.5401 | 5.1654 | 5.3131 | 5.4617 |
| (0.333, −0.333, 0.25) | 1.5058 | 1.5204 | 1.5400 | 5.2014 | 5.2964 | 5.4407 |
| (0.333, 0.333, 0) | 1.5050 | 1.5231 | 1.5398 | 5.1315 | 5.2757 | 5.4836 |
| (0.5, 0.167, −0.25) | 1.5054 | 1.5220 | 1.5398 | 5.2147 | 5.3050 | 5.3547 |
| (0.333, 0.5, 0.5) | 1.5046 | 1.5196 | 1.5396 | 5.2636 | 5.4018 | 5.4406 |
| (0.5, 0.167, 0.5) | 1.5050 | 1.5211 | 1.5396 | 5.2479 | 5.3495 | 5.3665 |
| (0.333, −0.333, 0) | 1.5058 | 1.5217 | 1.5395 | 5.1611 | 5.2572 | 5.4641 |
| (0.333, 0.5, 0.25) | 1.5049 | 1.5201 | 1.5392 | 5.2209 | 5.3673 | 5.5456 |
| (0.5, 0.333, 0.25) | 1.5036 | 1.5204 | 1.5390 | 5.2422 | 5.3836 | 5.4633 |
| (0.333, 0.333, 0.5) | 1.5049 | 1.5215 | 1.5388 | 5.2229 | 5.3680 | 5.4690 |
| (0.333, 0.333, −0.25) | 1.5050 | 1.5221 | 1.5387 | 5.1866 | 5.3264 | 5.4677 |
| (0.5, 0.333, 0.5) | 1.5040 | 1.5192 | 1.5387 | 5.3069 | 5.3881 | 5.4269 |
| (0.5, 0.5, 0.5) | 1.5034 | 1.5180 | 1.5387 | 5.3419 | 5.3748 | 5.4669 |
| (0.333, 0.5, −0.25) | 1.5050 | 1.5206 | 1.5385 | 5.2445 | 5.3774 | 5.4538 |
| (0.333, 0.5, 0) | 1.5053 | 1.5210 | 1.5381 | 5.2083 | 5.3450 | 5.5328 |
| (0.5, 0.333, 0) | 1.5042 | 1.5214 | 1.5381 | 5.2512 | 5.3712 | 5.4786 |
| (0.5, 0.333, −0.25) | 1.5047 | 1.5202 | 1.5379 | 5.3168 | 5.4029 | 5.4098 |
| (0.5, 0.5, 0.25) | 1.5036 | 1.5193 | 1.5378 | 5.3069 | 5.4492 | 5.4726 |
| (0.5, 0.5, 0) | 1.5038 | 1.5204 | 1.5369 | 5.2966 | 5.4342 | 5.5569 |

BoltzTraP2 returned 1.5583 eV for the valence band's top and 4.5438 eV for the conduction band's bottom. Their difference is a gap of 2.986 eV, against 0.971 eV in the run that relaxed the cell, which had rVV10 and other settings, and no Hubbard term. The gap is left as it is, with no hybrid's correction.

A series can swing between its points, so 28 further k-points beside the edges were calculated and kept out of the fit:

| k | V1 calculated | V1 fitted | C1 calculated | C1 fitted |
| --- | --- | --- | --- | --- |
| (0.007, 0.012, −0.007) | 1.5578 | 1.5578 | 4.5454 | 4.5454 |
| (−0.019, 0.009, 0.039) | 1.5577 | 1.5577 | 4.5503 | 4.5504 |
| (0.047, −0.032, 0.024) | 1.5572 | 1.5572 | 4.5626 | 4.5626 |
| (−0.038, −0.059, 0.102) | 1.5570 | 1.5570 | 4.6127 | 4.6128 |
| (0.007, 0.012, 0.243) | 1.5579 | 1.5579 | 4.6769 | 4.6769 |
| (−0.019, 0.009, 0.289) | 1.5580 | 1.5580 | 4.7191 | 4.7190 |
| (0.047, −0.032, 0.274) | 1.5575 | 1.5575 | 4.7239 | 4.7239 |
| (−0.038, −0.059, 0.352) | 1.5571 | 1.5571 | 4.7912 | 4.7914 |
| (0.007, 0.012, 0.493) | 1.5582 | 1.5582 | 4.8125 | 4.8126 |
| (−0.019, 0.009, −0.461) | 1.5582 | 1.5582 | 4.8105 | 4.8106 |
| (0.047, −0.032, −0.476) | 1.5577 | 1.5577 | 4.8187 | 4.8189 |
| (−0.038, −0.059, −0.398) | 1.5569 | 1.5569 | 4.7960 | 4.7963 |
| (0.007, 0.178, −0.007) | 1.5517 | 1.5516 | 4.7071 | 4.7071 |
| (−0.019, 0.175, 0.039) | 1.5519 | 1.5518 | 4.6907 | 4.6907 |
| (0.047, 0.135, 0.024) | 1.5538 | 1.5538 | 4.6556 | 4.6555 |
| (−0.038, 0.108, 0.102) | 1.5551 | 1.5551 | 4.6208 | 4.6208 |
| (0.007, 0.178, 0.243) | 1.5516 | 1.5517 | 4.7580 | 4.7582 |
| (−0.019, 0.175, 0.289) | 1.5518 | 1.5518 | 4.7804 | 4.7801 |
| (0.047, 0.135, 0.274) | 1.5534 | 1.5534 | 4.7529 | 4.7531 |
| (−0.038, 0.108, 0.352) | 1.5551 | 1.5551 | 4.7817 | 4.7813 |
| (0.174, 0.012, −0.007) | 1.5535 | 1.5535 | 4.6954 | 4.6953 |
| (0.148, 0.009, 0.039) | 1.5546 | 1.5546 | 4.6594 | 4.6592 |
| (0.214, −0.032, 0.024) | 1.5514 | 1.5514 | 4.7548 | 4.7549 |
| (0.129, −0.059, 0.102) | 1.5546 | 1.5547 | 4.6700 | 4.6701 |
| (0.174, 0.012, 0.243) | 1.5533 | 1.5534 | 4.7984 | 4.7983 |
| (0.148, 0.009, 0.289) | 1.5546 | 1.5546 | 4.8002 | 4.7997 |
| (0.214, −0.032, 0.274) | 1.5514 | 1.5513 | 4.8787 | 4.8778 |
| (0.129, −0.059, 0.352) | 1.5548 | 1.5549 | 4.8377 | 4.8369 |

Over all the bands, weighted by how near each level is to its edge, the root mean square miss is 0.1 meV. The series doesn't overshoot the calculated edges.

### Valleys and band edges

A valley is a minimum of a band's distance from the gap. Minima with a barrier of under 15 meV between them count as one valley, which is placed at a point of symmetry if it holds one, and its depth is that of its lowest point. These lie within 0.3 eV of their edge. Copies are those that symmetry makes, less any that are joined in that way, and more copies or bands hold more carriers at the same energy. Each band here holds one electron to a cell, since the two spins are counted apart.

| Carriers | k | Depth (eV) | Copies | Bands |
| --- | --- | --- | --- | --- |
| holes | (0, 0, 0.5) | 0.000 | 1 | 1 |
| holes | (0, 0, 0) | 0.028 | 1 | 1 |
| holes | (0, 0, 0) | 0.049 | 1 | 2 |
| holes | (0, 0, 0.5) | 0.066 | 1 | 2 |
| holes | (0.5, 0.5, 0.5) | 0.074 | 1 | 1 |
| holes | (0.5, 0, 0.5) | 0.100 | 1 | 1 |
| holes | (0.5, 0, 0) | 0.114 | 1 | 1 |
| holes | (0, 0.5, 0.5) | 0.131 | 1 | 1 |
| holes | (0, 0, 0.5) | 0.148 | 1 | 1 |
| holes | (0.5, 0, 0.5) | 0.152 | 1 | 1 |
| electrons | (0, 0, 0) | 0.000 | 1 | 1 |
| electrons | (0, 0, 0) | 0.098 | 1 | 1 |

The highest valence band is 0.02 eV wide among the calculated points, and the lowest conduction band 0.80 eV.

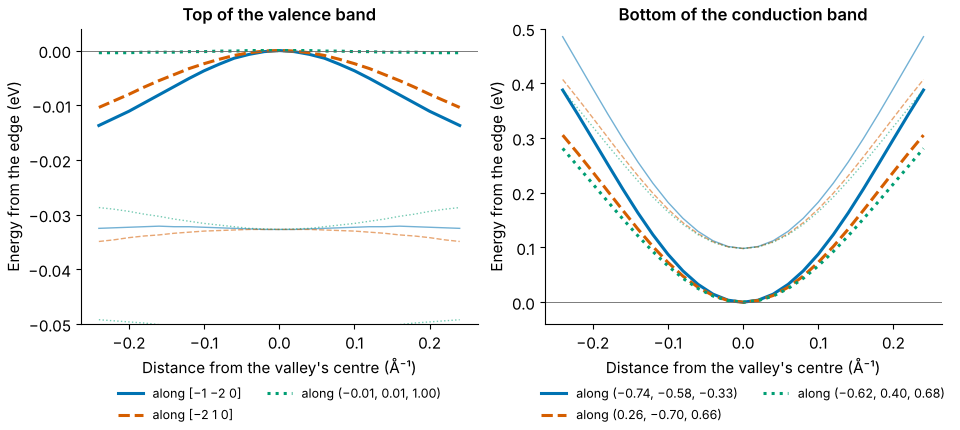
The interpolated bands of BaEuZnBr6 (S269) near each edge, in r²SCAN+U, along the three principal axes of that side's conductivity. Thick lines are the band at the edge, and thin ones any of the next three that come into view. The two panels have their own scales.

The band at the holes' edge, in eV from that edge, through k = (0, 0, 0.5):

| Distance (Å⁻¹) | Along [−1 −2 0] | Along [−2 1 0] | Along (−0.01, 0.01, 1.00) |
| --- | --- | --- | --- |
| −0.24 | −0.0137 | −0.0104 | −0.0004 |
| −0.22 | −0.0124 | −0.0092 | −0.0004 |
| −0.20 | −0.0111 | −0.0080 | −0.0004 |
| −0.18 | −0.0096 | −0.0067 | −0.0003 |
| −0.16 | −0.0081 | −0.0055 | −0.0003 |
| −0.14 | −0.0066 | −0.0044 | −0.0003 |
| −0.12 | −0.0051 | −0.0033 | −0.0002 |
| −0.10 | −0.0037 | −0.0024 | −0.0002 |
| −0.08 | −0.0025 | −0.0016 | −0.0001 |
| −0.06 | −0.0014 | −0.0009 | −0.0001 |
| −0.04 | −0.0007 | −0.0004 | 0.0000 |
| −0.02 | −0.0002 | −0.0001 | 0.0000 |
| 0.00 | 0.0000 | 0.0000 | 0.0000 |
| 0.02 | −0.0002 | −0.0001 | 0.0000 |
| 0.04 | −0.0007 | −0.0004 | 0.0000 |
| 0.06 | −0.0014 | −0.0009 | −0.0001 |
| 0.08 | −0.0025 | −0.0016 | −0.0001 |
| 0.10 | −0.0037 | −0.0024 | −0.0002 |
| 0.12 | −0.0051 | −0.0033 | −0.0002 |
| 0.14 | −0.0066 | −0.0044 | −0.0003 |
| 0.16 | −0.0081 | −0.0055 | −0.0003 |
| 0.18 | −0.0096 | −0.0067 | −0.0003 |
| 0.20 | −0.0111 | −0.0080 | −0.0004 |
| 0.22 | −0.0124 | −0.0092 | −0.0004 |
| 0.24 | −0.0137 | −0.0104 | −0.0004 |

Its rise is its mean move away from the gap at ±0.04 Å⁻¹, and a parabola has m/mₑ = 3.81 eV Å² × k² over that rise. These masses are the fitted series' at this one point, and the next section's average over all the warm carriers.

| Along | Rise (meV) | Mass (mₑ) |
| --- | --- | --- |
| [−1 −2 0] | 0.70 | 8.7 |
| [−2 1 0] | 0.40 | 15 |
| (−0.01, 0.01, 1.00) | 0.00 | flat |

The band at the electrons' edge, in eV from that edge, through k = (0, 0, 0):

| Distance (Å⁻¹) | Along (−0.74, −0.58, −0.33) | Along (0.26, −0.70, 0.66) | Along (−0.62, 0.40, 0.68) |
| --- | --- | --- | --- |
| −0.24 | 0.3878 | 0.3054 | 0.2811 |
| −0.22 | 0.3436 | 0.2724 | 0.2487 |
| −0.20 | 0.2980 | 0.2380 | 0.2163 |
| −0.18 | 0.2521 | 0.2029 | 0.1839 |
| −0.16 | 0.2068 | 0.1679 | 0.1522 |
| −0.14 | 0.1635 | 0.1338 | 0.1215 |
| −0.12 | 0.1235 | 0.1018 | 0.0926 |
| −0.10 | 0.0877 | 0.0728 | 0.0664 |
| −0.08 | 0.0572 | 0.0477 | 0.0436 |
| −0.06 | 0.0327 | 0.0274 | 0.0251 |
| −0.04 | 0.0147 | 0.0123 | 0.0113 |
| −0.02 | 0.0037 | 0.0031 | 0.0029 |
| 0.00 | 0.0000 | 0.0000 | 0.0000 |
| 0.02 | 0.0037 | 0.0031 | 0.0029 |
| 0.04 | 0.0147 | 0.0123 | 0.0113 |
| 0.06 | 0.0327 | 0.0274 | 0.0251 |
| 0.08 | 0.0572 | 0.0477 | 0.0436 |
| 0.10 | 0.0877 | 0.0728 | 0.0664 |
| 0.12 | 0.1235 | 0.1018 | 0.0926 |
| 0.14 | 0.1635 | 0.1338 | 0.1215 |
| 0.16 | 0.2068 | 0.1679 | 0.1522 |
| 0.18 | 0.2521 | 0.2029 | 0.1839 |
| 0.20 | 0.2980 | 0.2380 | 0.2163 |
| 0.22 | 0.3436 | 0.2724 | 0.2487 |
| 0.24 | 0.3878 | 0.3054 | 0.2811 |

Its rises and masses are found in the same way.

| Along | Rise (meV) | Mass (mₑ) |
| --- | --- | --- |
| (−0.74, −0.58, −0.33) | 14.70 | 0.41 |
| (0.26, −0.70, 0.66) | 12.30 | 0.50 |
| (−0.62, 0.40, 0.68) | 11.30 | 0.54 |

### Effective masses

The mass that counts for conduction averages over every valley and band that the carriers occupy. With one time τ between collisions, σ = ne²τ/m, so the calculated σ/τ and n give the tensor 1/m without any knowledge of τ.

For holes at 300 K, BoltzTraP2 returned these densities and conductivities, with σ/τ in 10¹⁶ S/(m s):

| Fermi level into the band (eV) | Holes per cm³ | xx | xy | xz | yy | yz | zz |
| --- | --- | --- | --- | --- | --- | --- | --- |
| −0.310 | 1.32×10¹⁶ | 0.0001 | 0.0000 | 0.0000 | 0.0001 | 0.0000 | 0.0000 |
| −0.290 | 2.86×10¹⁶ | 0.0002 | 0.0000 | 0.0000 | 0.0002 | 0.0000 | 0.0000 |
| −0.270 | 6.20×10¹⁶ | 0.0004 | 0.0000 | 0.0000 | 0.0005 | 0.0000 | 0.0000 |
| −0.250 | 1.34×10¹⁷ | 0.0009 | 0.0001 | 0.0000 | 0.0011 | 0.0000 | 0.0001 |
| −0.230 | 2.91×10¹⁷ | 0.0020 | 0.0002 | 0.0000 | 0.0023 | 0.0000 | 0.0002 |
| −0.210 | 6.31×10¹⁷ | 0.0044 | 0.0004 | 0.0000 | 0.0051 | 0.0000 | 0.0004 |
| −0.190 | 1.37×10¹⁸ | 0.0096 | 0.0008 | 0.0001 | 0.0110 | −0.0001 | 0.0008 |
| −0.170 | 2.97×10¹⁸ | 0.0207 | 0.0017 | 0.0001 | 0.0238 | −0.0002 | 0.0017 |
| −0.150 | 6.42×10¹⁸ | 0.0448 | 0.0037 | 0.0002 | 0.0515 | −0.0003 | 0.0037 |
| −0.130 | 1.39×10¹⁹ | 0.0968 | 0.0079 | 0.0005 | 0.1112 | −0.0007 | 0.0080 |
| −0.110 | 3.01×10¹⁹ | 0.2079 | 0.0170 | 0.0011 | 0.2387 | −0.0016 | 0.0172 |
| −0.090 | 6.48×10¹⁹ | 0.4419 | 0.0361 | 0.0024 | 0.5068 | −0.0034 | 0.0368 |

Between those rows, the 1.0×10¹⁷ holes per cm³ of a net doping of 10¹⁷ have this σ/τ, in the same unit:

```
    0.000699     0.000057     0.000004
    0.000057     0.000804    -0.000005
    0.000004    -0.000005     0.000057
```

Dividing by ne²/mₑ = 0.2818, also in that unit, gives 1/m in 1/mₑ:

```
    0.00248     0.00020     0.00001
    0.00020     0.00285    -0.00002
    0.00001    -0.00002     0.00020
```

Its principal masses are over 30 along [1 2 0], over 30 along [2 −1 0] and over 30 along (−0.01, 0.01, 1.00). The conductivity mass of grains side by side is their harmonic mean, 542 mₑ, which says only that the band is flat and its carriers are localised. The Fermi level lies 0.258 eV from the edge, inside the gap, where one parabolic band of free electrons would hold 1.18×10¹⁵ per cm³. The density-of-states mass is therefore (1.00×10¹⁷/1.18×10¹⁵)^(2/3) = 19.3 mₑ.

With four different tenths of the k-points left out of the fit, though never the two at the edges, the conductivity mass is 542.1, 541.7, 544.0 and 542.2. Its largest change, 2.4 mₑ, is taken as the error from the sampling.

For electrons at 300 K, BoltzTraP2 returned these densities and conductivities, with σ/τ in 10¹⁶ S/(m s):

| Fermi level into the band (eV) | Electrons per cm³ | xx | xy | xz | yy | yz | zz |
| --- | --- | --- | --- | --- | --- | --- | --- |
| −0.156 | 1.13×10¹⁶ | 0.0616 | 0.0070 | 0.0056 | 0.0604 | 0.0007 | 0.0557 |
| −0.136 | 2.45×10¹⁶ | 0.1335 | 0.0151 | 0.0121 | 0.1307 | 0.0016 | 0.1207 |
| −0.116 | 5.30×10¹⁶ | 0.2887 | 0.0326 | 0.0261 | 0.2827 | 0.0034 | 0.2610 |
| −0.096 | 1.14×10¹⁷ | 0.6229 | 0.0704 | 0.0563 | 0.6101 | 0.0074 | 0.5630 |
| −0.076 | 2.45×10¹⁷ | 1.3370 | 0.1512 | 0.1210 | 1.3094 | 0.0159 | 1.2081 |
| −0.056 | 5.22×10¹⁷ | 2.8390 | 0.3212 | 0.2575 | 2.7803 | 0.0336 | 2.5636 |
| −0.036 | 1.09×10¹⁸ | 5.9013 | 0.6679 | 0.5375 | 5.7789 | 0.0694 | 5.3220 |
| −0.016 | 2.19×10¹⁸ | 11.8073 | 1.3375 | 1.0838 | 11.5599 | 0.1373 | 10.6208 |
| +0.004 | 4.15×10¹⁸ | 22.2622 | 2.5251 | 2.0708 | 21.7867 | 0.2546 | 19.9331 |
| +0.024 | 7.35×10¹⁸ | 38.8976 | 4.4191 | 3.6900 | 38.0376 | 0.4349 | 34.5719 |
| +0.044 | 1.21×10¹⁹ | 62.7684 | 7.1398 | 6.1045 | 61.3048 | 0.6831 | 55.2003 |
| +0.064 | 1.85×10¹⁹ | 94.4651 | 10.7471 | 9.4451 | 92.1035 | 1.0007 | 81.9320 |
| +0.084 | 2.70×10¹⁹ | 134.6470 | 15.2934 | 13.8421 | 131.0000 | 1.3966 | 114.8260 |
| +0.104 | 3.79×10¹⁹ | 184.2570 | 20.8400 | 19.4370 | 178.8330 | 1.8942 | 154.0720 |
| +0.124 | 5.16×10¹⁹ | 244.1110 | 27.4103 | 26.3447 | 236.2980 | 2.5241 | 199.5610 |
| +0.144 | 6.84×10¹⁹ | 314.3710 | 34.9345 | 34.6059 | 303.4180 | 3.3155 | 250.3150 |

Between those rows, the 1.0×10¹⁷ electrons per cm³ of a net doping of 10¹⁷ have this σ/τ, in the same unit:

```
    0.5451     0.0616     0.0493
    0.0616     0.5338     0.0065
    0.0493     0.0065     0.4927
```

Dividing by ne²/mₑ = 0.2818, also in that unit, gives 1/m in 1/mₑ:

```
    1.934     0.219     0.175
    0.219     1.894     0.023
    0.175     0.023     1.748
```

Its principal masses are 0.46 along (0.74, 0.59, 0.33), 0.56 along (−0.26, 0.70, −0.67) and 0.62 along (−0.62, 0.41, 0.67). The conductivity mass of grains side by side is their harmonic mean, 0.538 mₑ. The Fermi level lies 0.099 eV from the edge, inside the gap, where one parabolic band of free electrons would hold 5.41×10¹⁷ per cm³. The density-of-states mass is therefore (1.00×10¹⁷/5.41×10¹⁷)^(2/3) = 0.324 mₑ.

With four different tenths of the k-points left out of the fit, though never the two at the edges, the conductivity mass is 0.5376, 0.5377, 0.5379 and 0.5376. Its largest change, 3.6×10⁻⁴ mₑ, is taken as the error from the sampling. BoltzTraP2's four fits and sums, for both carriers, took 13 s on 4 CPUs (AMD EPYC).

Hotter carriers reach further from the edge, where a band is no longer a parabola and other valleys begin:

| Carriers | T (K) | Lightest | Middle | Heaviest | Conductivity mass | Density-of-states mass |
| --- | --- | --- | --- | --- | --- | --- |
| holes | 300 | over 30 | over 30 | over 30 | over 30 | 19.3 |
| holes | 600 | over 30 | over 30 | over 30 | over 30 | 17.6 |
| holes | 900 | over 30 | over 30 | over 30 | over 30 | 15.5 |
| electrons | 300 | 0.458 | 0.558 | 0.625 | 0.538 | 0.324 |
| electrons | 600 | 0.534 | 0.664 | 0.784 | 0.645 | 0.384 |
| electrons | 900 | 0.648 | 0.809 | 1.07 | 0.807 | 0.462 |

### The undoped crystal

A band holds carriers as N = 2(m kT/2πħ²)^(3/2) levels at its edge would, with m the density-of-states mass above. Heat then excites nᵢ = √(N_c N_v) exp(−E_g/2kT) of each kind. The gap is 2.986 eV, as these bands have it, and is kept at its value for atoms at rest.

| T (K) | N_c (per cm³) | N_v (per cm³) | E_g/2kT | nᵢ (per cm³) | Fermi level above the valence top (eV) |
| --- | --- | --- | --- | --- | --- |
| 300 | 4.63×10¹⁸ | 2.13×10²¹ | 57.74 | 8.32×10⁻⁶ | 1.572 |
| 600 | 1.69×10¹⁹ | 5.23×10²¹ | 28.87 | 8.61×10⁷ | 1.641 |
| 900 | 4.09×10¹⁹ | 7.94×10²¹ | 19.25 | 2.49×10¹² | 1.697 |

### The Hall effect

With one kind of carrier alone, a Hall measurement gives n/r in place of the carriers' density n. With one time between collisions, the factor r is 1 for a single parabolic band, and departs from it where bands are warped or where light and heavy carriers conduct together. The sums were taken on a mesh of 75×75×49. For each carrier, S is the sum of v²(−∂f/∂E) along an axis, in 1/mₑ, and A is that of the slopes times the band's curvature in the plane of two axes, in 1/mₑ². For a field along axis 3, r₃ = A₁₂/(S₁S₂), and likewise for the others. None is given where the carriers would have to move along an axis with a mass over 3, since they would hop. A time that changes with energy would raise r. The fit and these sums took 15 s on 16 CPUs (AMD EPYC).

For electrons, axes 1, 2 and 3 lie along (−0.74, −0.59, −0.33), (0.26, −0.70, 0.67) and (−0.62, 0.41, 0.67).

| T (K) | Per cm³ | S₁ | S₂ | S₃ | A₂₃ | A₁₃ | A₁₂ | r₁ | r₂ | r₃ |
| --- | --- | --- | --- | --- | --- | --- | --- | --- | --- | --- |
| 300 | 10¹⁷ | 2.184 | 1.793 | 1.601 | 2.900 | 3.525 | 3.945 | 1.01 | 1.01 | 1.01 |
| 300 | 10¹⁹ | 2.102 | 1.711 | 1.512 | 2.618 | 3.208 | 3.628 | 1.01 | 1.01 | 1.01 |
| 300 | 10²⁰ | 1.732 | 1.341 | 1.154 | 1.595 | 2.041 | 2.387 | 1.04 | 1.02 | 1.03 |
| 600 | 10¹⁷ | 1.872 | 1.482 | 1.302 | 2.045 | 2.551 | 2.917 | 1.06 | 1.05 | 1.05 |
| 600 | 10¹⁹ | 1.825 | 1.435 | 1.257 | 1.919 | 2.407 | 2.765 | 1.07 | 1.05 | 1.06 |
| 600 | 10²⁰ | 1.546 | 1.159 | 1.011 | 1.273 | 1.663 | 1.950 | 1.11 | 1.07 | 1.09 |
| 900 | 10¹⁷ | 1.533 | 1.159 | 1.026 | 1.376 | 1.766 | 2.046 | 1.17 | 1.13 | 1.15 |
| 900 | 10¹⁹ | 1.506 | 1.133 | 1.003 | 1.318 | 1.698 | 1.972 | 1.18 | 1.13 | 1.16 |
| 900 | 10²⁰ | 1.317 | 0.9530 | 0.8508 | 0.9554 | 1.272 | 1.496 | 1.22 | 1.14 | 1.19 |

### Limits

A mass's error bar is its largest change when a tenth of the k-points is left out of the fit. That covers the sampling alone, and not the functional or the model. Spin–orbit coupling is left out of S269, though heavy elements make up much of a band edge in the run that relaxed the cell, so that side's mass is uncertain. Spin–orbit coupling is left out, though it's strong in the open f shell of Eu. So the moments are of spin alone, and wherever f states carry the current these values may be off by far more than their error bars. Any open shell's filling is the one in which the run settled, and wasn't compared with others. No Boltzmann mobility is given. Moments that heat has disordered would scatter the carriers and change their bands, which this calculation leaves out. Whether the crystal can be doped is a question for its defects.

## Thermoelectric transport in BaEuZnBr6 (S269)

The bands are VASP's, in r²SCAN, with a Hubbard U where the polymorph has one.

The values are those of state S269, which stands for the polymorph. The bands, and any rates of scattering, are those of the calculation of the carriers.

### From the bands alone

The Seebeck coefficient S is the mean entropy that a carrier takes with it, over its charge. It depends on how the time between collisions changes with energy, and not on its size, so with few carriers, all of one kind, the bands nearly settle it. Rigid bands are filled to each doping. Two simple models show how much it hangs on the scattering: one time for all carriers, and a rate in proportion to the density of states, as sound waves give. σ/τ is the conductivity for each second of that one time. A mean S is tr(σS)/tr σ, in which each direction counts by its conductivity, so off-diagonal terms can put it outside the three entries shown. The second model's rate can turn the sign of S, which is that model's doing and no prediction. Where heat excites about as many carriers as the doping gives, electrons and holes cancel in S, which then hangs on the gap and on the ratio of their times.

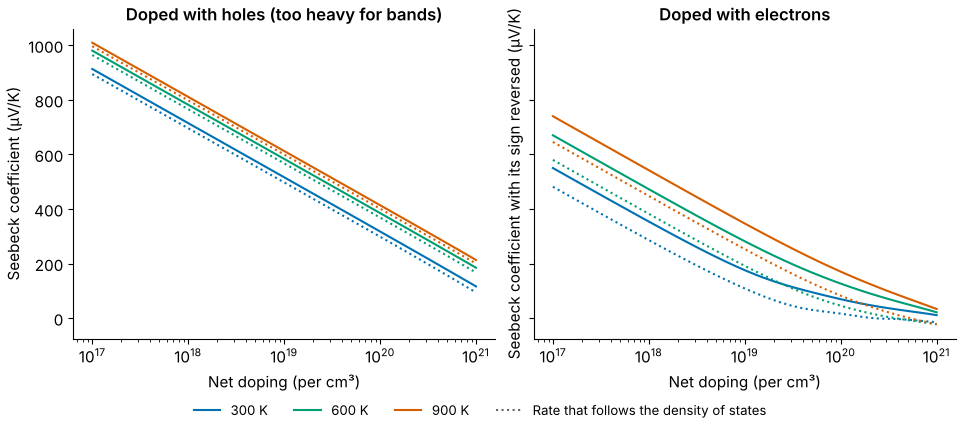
The Seebeck coefficient of BaEuZnBr6 (S269) from its bands alone, for grains side by side. Solid lines give every carrier the same time between collisions, and dotted ones a rate of scattering in proportion to the density of states. Where the carriers are too heavy for bands, the values are only formal.

With holes, which are too heavy for band transport, so that these are formal values, BoltzTraP2's sums give the following, with S in μV/K:

| T (K) | Net doping per cm³ | Fermi level into the band (eV) | S xx | S yy | S zz | Mean S | Mean S in the second model | σ/τ (S/(m s)) |
| --- | --- | --- | --- | --- | --- | --- | --- | --- |
| 300 | 10¹⁷ | −0.258 | +916 | +907 | +972 | +913 | +894 | 5.20×10¹² |
| 300 | 3×10¹⁷ | −0.229 | +821 | +812 | +877 | +819 | +800 | 1.56×10¹³ |
| 300 | 10¹⁸ | −0.198 | +717 | +708 | +773 | +715 | +696 | 5.20×10¹³ |
| 300 | 3×10¹⁸ | −0.170 | +623 | +614 | +679 | +620 | +601 | 1.56×10¹⁴ |
| 300 | 10¹⁹ | −0.139 | +519 | +510 | +575 | +516 | +498 | 5.18×10¹⁴ |
| 300 | 3×10¹⁹ | −0.110 | +424 | +415 | +480 | +422 | +403 | 1.54×10¹⁵ |
| 300 | 10²⁰ | −0.079 | +320 | +311 | +376 | +318 | +298 | 5.00×10¹⁵ |
| 300 | 3×10²⁰ | −0.049 | +224 | +215 | +280 | +222 | +202 | 1.39×10¹⁶ |
| 300 | 10²¹ | −0.015 | +119 | +109 | +172 | +116 | +94 | 3.53×10¹⁶ |
| 600 | 10¹⁷ | −0.562 | +982 | +975 | +1015 | +981 | +964 | 1.58×10¹² |
| 600 | 3×10¹⁷ | −0.505 | +887 | +881 | +920 | +886 | +870 | 4.73×10¹² |
| 600 | 10¹⁸ | −0.443 | +783 | +777 | +816 | +782 | +766 | 1.58×10¹³ |
| 600 | 3×10¹⁸ | −0.386 | +688 | +682 | +722 | +687 | +671 | 4.72×10¹³ |
| 600 | 10¹⁹ | −0.324 | +585 | +579 | +618 | +584 | +567 | 1.57×10¹⁴ |
| 600 | 3×10¹⁹ | −0.267 | +490 | +484 | +523 | +489 | +473 | 4.70×10¹⁴ |
| 600 | 10²⁰ | −0.204 | +386 | +380 | +419 | +385 | +369 | 1.55×10¹⁵ |
| 600 | 3×10²⁰ | −0.147 | +291 | +285 | +324 | +290 | +273 | 4.48×10¹⁵ |
| 600 | 10²¹ | −0.081 | +185 | +179 | +218 | +185 | +167 | 1.32×10¹⁶ |
| 900 | 10¹⁷ | −0.875 | +1010 | +1006 | +1033 | +1010 | +997 | 8.39×10¹¹ |
| 900 | 3×10¹⁷ | −0.790 | +915 | +911 | +938 | +915 | +902 | 2.52×10¹² |
| 900 | 10¹⁸ | −0.696 | +811 | +807 | +835 | +811 | +798 | 8.39×10¹² |
| 900 | 3×10¹⁸ | −0.611 | +717 | +712 | +740 | +716 | +704 | 2.52×10¹³ |
| 900 | 10¹⁹ | −0.518 | +613 | +609 | +636 | +613 | +600 | 8.38×10¹³ |
| 900 | 3×10¹⁹ | −0.432 | +518 | +514 | +541 | +518 | +505 | 2.51×10¹⁴ |
| 900 | 10²⁰ | −0.339 | +414 | +410 | +437 | +414 | +401 | 8.29×10¹⁴ |
| 900 | 3×10²⁰ | −0.253 | +319 | +315 | +342 | +319 | +306 | 2.43×10¹⁵ |
| 900 | 10²¹ | −0.156 | +213 | +209 | +236 | +213 | +200 | 7.45×10¹⁵ |

With four different tenths of the k-points left out of the fit, the mean S at 300 K and 10¹⁹ holes per cm³ is +516.3, +516.3, +516.1 and +516.3.

With electrons, BoltzTraP2's sums give the following, with S in μV/K:

| T (K) | Net doping per cm³ | Fermi level into the band (eV) | S xx | S yy | S zz | Mean S | Mean S in the second model | σ/τ (S/(m s)) |
| --- | --- | --- | --- | --- | --- | --- | --- | --- |
| 300 | 10¹⁷ | −0.099 | −552 | −552 | −546 | −550 | −481 | 5.24×10¹⁵ |
| 300 | 3×10¹⁷ | −0.070 | −458 | −458 | −452 | −456 | −387 | 1.57×10¹⁶ |
| 300 | 10¹⁸ | −0.038 | −356 | −356 | −349 | −354 | −286 | 5.21×10¹⁶ |
| 300 | 3×10¹⁸ | −0.006 | −266 | −266 | −259 | −264 | −197 | 1.55×10¹⁷ |
| 300 | 10¹⁹ | +0.037 | −178 | −177 | −170 | −176 | −109 | 5.00×10¹⁷ |
| 300 | 3×10¹⁹ | +0.091 | −119 | −118 | −109 | −116 | −47 | 1.40×10¹⁸ |
| 300 | 10²⁰ | +0.174 | −75 | −73 | −58 | −69 | −16 | 3.97×10¹⁸ |
| 300 | 3×10²⁰ | +0.284 | −46 | −42 | −13 | −37 | +2 | 8.67×10¹⁸ |
| 300 | 10²¹ | +0.461 | −19 | −6 | +7 | −11 | +15 | 1.54×10¹⁹ |
| 600 | 10¹⁷ | −0.265 | −678 | −675 | −654 | −670 | −580 | 4.37×10¹⁵ |
| 600 | 3×10¹⁷ | −0.208 | −584 | −581 | −560 | −576 | −485 | 1.31×10¹⁶ |
| 600 | 10¹⁸ | −0.145 | −481 | −478 | −456 | −473 | −382 | 4.36×10¹⁶ |
| 600 | 3×10¹⁸ | −0.087 | −388 | −385 | −363 | −380 | −289 | 1.30×10¹⁷ |
| 600 | 10¹⁹ | −0.019 | −290 | −287 | −264 | −282 | −192 | 4.24×10¹⁷ |
| 600 | 3×10¹⁹ | +0.051 | −210 | −206 | −181 | −201 | −112 | 1.21×10¹⁸ |
| 600 | 10²⁰ | +0.148 | −138 | −133 | −101 | −126 | −45 | 3.49×10¹⁸ |
| 600 | 3×10²⁰ | +0.266 | −86 | −77 | −36 | −72 | −5 | 7.90×10¹⁸ |
| 600 | 10²¹ | +0.451 | −33 | −16 | +6 | −21 | +22 | 1.44×10¹⁹ |
| 900 | 10¹⁷ | −0.466 | −754 | −746 | −713 | −740 | −646 | 3.49×10¹⁵ |
| 900 | 3×10¹⁷ | −0.381 | −659 | −652 | −618 | −646 | −551 | 1.05×10¹⁶ |
| 900 | 10¹⁸ | −0.287 | −556 | −548 | −515 | −542 | −448 | 3.49×10¹⁶ |
| 900 | 3×10¹⁸ | −0.201 | −462 | −454 | −421 | −448 | −354 | 1.04×10¹⁷ |
| 900 | 10¹⁹ | −0.105 | −361 | −353 | −319 | −347 | −253 | 3.42×10¹⁷ |
| 900 | 3×10¹⁹ | −0.012 | −273 | −264 | −229 | −258 | −166 | 9.86×10¹⁷ |
| 900 | 10²⁰ | +0.104 | −186 | −176 | −138 | −170 | −82 | 2.93×10¹⁸ |
| 900 | 3×10²⁰ | +0.236 | −117 | −104 | −63 | −101 | −23 | 6.89×10¹⁸ |
| 900 | 10²¹ | +0.434 | −45 | −29 | −8 | −33 | +23 | 1.31×10¹⁹ |

With four different tenths of the k-points left out of the fit, the mean S at 300 K and 10¹⁹ electrons per cm³ is −175.6, −175.6, −175.6 and −175.6.

### Limits

The error bar on a Seebeck coefficient from the bands alone is its largest change when a tenth of the k-points is left out of the fit. That covers the sampling alone, and not the functional or the model. Spin–orbit coupling is left out of S269, though heavy elements make up much of a band edge in the run that relaxed the cell, so that side's mass is uncertain. U − J is 5.3 eV on Eu f, as fixed by matching HSE06's gap in this compound. The moments were started parallel, as in the lowest of the calculated orders, and the cell ended with 14.0 μB. That state is kept at every temperature. That parts the two spins' edges by over 1.2 eV for holes and 98 meV for electrons. Once heat disorders the moments both spins would count alike, which can double a band's effective density of states and add up to (k/e) ln 2 to the size of its Seebeck coefficient. Spin–orbit coupling is left out, though it's strong in the open f shell of Eu. So the moments are of spin alone, and wherever f states carry the current these values may be off by far more than their error bars. Any open shell's filling is the one in which the run settled, and wasn't compared with others. No power factor is given. Moments that heat has disordered would scatter the carriers and change their bands, which this calculation leaves out. The holes are so heavy that they may hop, and the Seebeck coefficient of a band then doesn't apply. The bands are taken as rigid, and as they are at 0 K. Whether the crystal can be doped so far, or survives these temperatures, isn't decided here.
